# Simulated properties of CeV3SbF20, polymorph S8

The nominal charges in CeV3SbF20 are Ce +3, V +4, Sb +5 and F -1. A structure search gave the polymorphs and their orderings their names. “The learned potential” is the interatomic potential of that search. Our DFT code, like VASP, is a plane-wave DFT code. These logs supplement a report on the compound, whose other calculations supply the inputs that aren't derived here.

S8, an ordered state, as partly relaxed in r²SCAN+rVV10 with no U, in fractional coordinates:
P1; a 5.377, b 10.366, c 13.316, α 79.4, β 83.1, γ 81.6
Ce 0.477 0.584 0.424
Ce 0.950 0.123 0.956
V 0.385 0.084 0.195
V 0.898 0.887 0.336
V 0.028 0.288 0.516
V 0.922 0.570 0.658
V 0.415 0.410 0.829
V 0.522 0.824 0.029
Sb 0.916 0.003 0.718
Sb 0.779 0.493 0.177
F 0.629 0.786 0.362
F 0.179 0.996 0.304
F 0.016 0.857 0.815
F 0.157 0.956 0.614
F 0.319 0.969 0.964
F 0.462 0.915 0.153
F 0.835 0.170 0.623
F 0.691 0.077 0.824
F 0.636 0.948 0.677
F 0.664 0.036 0.277
F 0.125 0.737 0.384
F 0.135 0.099 0.774
F 0.613 0.541 0.736
F 0.846 0.940 0.453
F 0.297 0.222 0.574
F 0.001 0.199 0.423
F 0.195 0.421 0.435
F 0.316 0.234 0.232
F 0.965 0.854 0.211
F 0.092 0.494 0.776
F 0.236 0.280 0.911
F 0.239 0.580 0.578
F 0.791 0.320 0.249
F 0.109 0.476 0.117
F 0.708 0.387 0.482
F 0.956 0.397 0.627
F 0.271 0.741 0.081
F 0.449 0.538 0.248
F 0.642 0.453 0.066
F 0.748 0.624 0.539
F 0.711 0.321 0.882
F 0.872 0.554 0.294
F 0.602 0.146 0.079
F 0.357 0.525 0.909
F 0.617 0.760 0.918
F 0.743 0.680 0.112
F 0.805 0.919 0.007
F 0.923 0.727 0.678
F 0.459 0.331 0.723
F 0.115 0.119 0.110
Ce has 8 F at 2.28–2.60 Å; V has 6 F at 1.70–2.02 Å; Sb has 6 F at 1.85–1.97 Å.
By those neighbours, no two Ce share an anion; the V polyhedra share corners with one another and form chains; no two Sb share an anion. All the bonds between cations and anions together form sheets.

A calculation below may use another cell or other axes, or relax the structure again.

## Magnetism of CeV3SbF20, polymorph S8

These runs look for the magnetic ground state. They fix a Hubbard U, try several fillings of the open shells, and go on to compare spin orders where there are any to compare.

Starting structure, polymorph S8, from a relaxation in r²SCAN+rVV10 that didn't meet its tolerances
atoms  volume (Å³ an atom)
50     14.368

Our DFT code, linear response in r²SCAN+U, polymorph S8, in a first state, with U in = Ce 4.0 eV, V 4.0 eV, cell repeated 1×1×1
Crystal: 50 atoms, lattice volume = 718.406 Å³
V (atom 40 and its equivalents): n₀ = 2.7928, χ₀ = -0.3125 eV⁻¹, χ = -0.1191 eV⁻¹, U = 5.200 eV
V (atom 41 and its equivalents): n₀ = 2.8315, χ₀ = -0.3066 eV⁻¹, χ = -0.1176 eV⁻¹, U = 5.240 eV
V (atom 42 and its equivalents): n₀ = 2.8396, χ₀ = -0.3062 eV⁻¹, χ = -0.1176 eV⁻¹, U = 5.238 eV
V (atom 43 and its equivalents): n₀ = 2.8009, χ₀ = -0.3088 eV⁻¹, χ = -0.1190 eV⁻¹, U = 5.166 eV
V (atom 44 and its equivalents): n₀ = 2.8373, χ₀ = -0.3080 eV⁻¹, χ = -0.1175 eV⁻¹, U = 5.263 eV
V (atom 45 and its equivalents): n₀ = 2.8391, χ₀ = -0.3090 eV⁻¹, χ = -0.1178 eV⁻¹, U = 5.252 eV
Ce (atom 48 and its equivalents): n₀ = 1.1321, χ₀ = -0.0280 eV⁻¹, χ = -0.0251 eV⁻¹, U = 4.009 eV
Ce (atom 49 and its equivalents): n₀ = 1.1265, χ₀ = -0.0272 eV⁻¹, χ = -0.0245 eV⁻¹, U = 4.043 eV

Our DFT code, linear response in r²SCAN+U, polymorph S8, in the lowest state of the search below, with U in = Ce 4.03 eV, V 5.23 eV, cell repeated 1×1×1
Crystal: 50 atoms, lattice volume = 718.406 Å³
V (atom 40 and its equivalents): n₀ = 2.7482, χ₀ = -0.3014 eV⁻¹, χ = -0.1174 eV⁻¹, U = 5.202 eV
V (atom 41 and its equivalents): n₀ = 2.7885, χ₀ = -0.2969 eV⁻¹, χ = -0.1162 eV⁻¹, U = 5.239 eV
V (atom 42 and its equivalents): n₀ = 2.7970, χ₀ = -0.2966 eV⁻¹, χ = -0.1161 eV⁻¹, U = 5.240 eV
V (atom 43 and its equivalents): n₀ = 2.7565, χ₀ = -0.2980 eV⁻¹, χ = -0.1173 eV⁻¹, U = 5.167 eV
V (atom 44 and its equivalents): n₀ = 2.7946, χ₀ = -0.2987 eV⁻¹, χ = -0.1161 eV⁻¹, U = 5.264 eV
V (atom 45 and its equivalents): n₀ = 2.7963, χ₀ = -0.2993 eV⁻¹, χ = -0.1164 eV⁻¹, U = 5.253 eV
Ce (atom 48 and its equivalents): n₀ = 1.1319, χ₀ = -0.0274 eV⁻¹, χ = -0.0247 eV⁻¹, U = 3.935 eV
Ce (atom 49 and its equivalents): n₀ = 1.1263, χ₀ = -0.0266 eV⁻¹, χ = -0.0241 eV⁻¹, U = 3.954 eV

U by element, polymorph S8. The U used comes from the state before the last search, as the mean over that element's sites, and the last column is how far it moves when recalculated in that search's lowest state
element  U used (eV)  from             change (eV)
Ce       4.03         linear response  -0.09
V        5.23         linear response  0.0

Occupation-matrix control in r²SCAN+U, polymorph S8, V with 1 electrons: 5 of 5 starts converged (the shell has 5 high-spin fillings), and the lowest 5 are listed. Heights are counted from the state that the search began with, which lies below them all
start            above lowest (eV an ion)  gap (eV)  moments (μB)
↑ yz, ↓ none     0.0005                    1.35      V |m| 0.77 to 0.79 Ce +0.93,+0.94
↑ xz, ↓ none     0.0005                    1.35      V |m| 0.77 to 0.79 Ce +0.93,+0.94
↑ x2-y2, ↓ none  0.0005                    1.35      V |m| 0.77 to 0.79 Ce +0.93,+0.94
↑ z2, ↓ none     0.0005                    1.35      V |m| 0.77 to 0.79 Ce +0.93,+0.94
↑ xy, ↓ none     0.2179                    1.39      V |m| 0.75 to 0.79 Ce +0.93,+0.94

Occupation-matrix control in r²SCAN+U, polymorph S8, Ce with 1 electrons: 11 of 11 starts converged (its two orbital bases give 11 distinct high-spin fillings), and the lowest 10 are listed. Heights are counted from the state that the search began with, which lies below them all.

start                above lowest (eV an ion)  gap (eV)  moments (μB)
↑ xz2, ↓ none        0.0014                    1.35      V |m| 0.77 to 0.79 Ce +0.93,+0.94
↑ z(x2-y2), ↓ none   0.0014                    1.35      V |m| 0.77 to 0.79 Ce +0.93,+0.94
↑ x3, ↓ none         0.0015                    1.35      V |m| 0.77 to 0.79 Ce +0.93,+0.94
↑ y(3x2-y2), ↓ none  0.0015                    1.35      V |m| 0.77 to 0.79 Ce +0.93,+0.94
↑ xyz, ↓ none        0.0015                    1.35      V |m| 0.77 to 0.79 Ce +0.93,+0.94
↑ x(y2-z2), ↓ none   0.0197                    1.32      V |m| 0.77 to 0.79 Ce +0.93,+0.94
↑ y(z2-x2), ↓ none   0.0417                    1.27      V |m| 0.77 to 0.79 Ce +0.93,+0.94
↑ z3, ↓ none         0.1802                    0.98      V |m| 0.77 to 0.79 Ce +0.93,+0.94
↑ y3, ↓ none         0.1837                    0.97      V |m| 0.77 to 0.79 Ce +0.93,+0.94
↑ yz2, ↓ none        0.1922                    0.97      V |m| 0.77 to 0.79 Ce +0.93,+0.94

U-ramping in r²SCAN+U, polymorph S8
share of U  E (eV)        gap (eV)
0           -76111.76427  0.112
0.1         -76109.21881  0.118
0.2         -76106.70996  0.123
0.4         -76101.79814  0.143
0.6         -76097.02725  0.339
0.8         -76092.36572  0.818
1           -76087.79657  1.34

The routes to the ground state at that U, polymorph S8. Each is named for its start, which the run is free to leave. The fillings tried have the nominal charge's count of electrons, or one within an electron of it. Where none of them beat the state that the search began with, an element's lowest filling is that state's
route                          E (eV)        gap (eV)  moments (μB)
lowest of all                  -76087.8026   1.352     V +0.77,-0.78,+0.77,+0.77,+0.79,+0.77 Ce +0.93,+0.94
each element's lowest filling  -76087.79965  1.345     V +0.77,+0.79,+0.77,+0.77,+0.79,+0.77 Ce +0.93,+0.94
Our code's search              -76087.7997   1.347     V +0.77,+0.79,+0.77,+0.77,+0.79,+0.77 Ce +0.93,+0.94
U-ramping                      -76087.79657  1.34      V +0.77,+0.79,+0.77,+0.77,+0.79,+0.77 Ce +0.93,+0.94

Unlike fillings after relaxation of the cell and atoms in r²SCAN+U+D4, polymorph S8. The spin orders are calculated on filling 3
state      atoms  volume (Å³ an atom)  space group  E (eV)        gap (eV)  moments (μB)
filling 1  50     14.754               P1           -76090.15203  2.041     V +0.77,+0.79,+0.78,+0.77,+0.79,+0.78 Ce +0.94,+0.95
filling 2  50     14.754               P1           -76090.15213  2.039     V +0.77,+0.79,+0.78,+0.77,+0.79,+0.78 Ce +0.94,+0.95
filling 3  50     14.754               P1           -76090.15215  2.039     V +0.77,+0.79,+0.78,+0.77,+0.79,+0.78 Ce +0.94,+0.95

The primitive cell to which the supercells and wavevectors below refer, and its spins, polymorph S8
a =   5.4268   0.0231   0.0156  (Å; length 5.427)
b =   1.5779  10.3891   0.0189  (Å; length 10.508)
c =   1.6544   2.2928  13.1014  (Å; length 13.403)
element  fractional position   moment (μB)
V        0.3800 0.0847 0.1938  +0.77
V        0.8951 0.8878 0.3335  +0.79
V        0.0319 0.2891 0.5171  +0.78
V        0.9197 0.5690 0.6590  +0.77
V        0.4126 0.4086 0.8291  +0.79
V        0.5253 0.8232 0.0280  +0.78
Ce       0.4762 0.5838 0.4233  +0.94
Ce       0.9511 0.1236 0.9550  +0.95

Collinear spin orders in r²SCAN+U, polymorph S8, with the occupation matrices held (which in tests changed such energies by up to about a third): the lowest 14 of 38, each against parallel spins in its own supercell (rows of the matrix on the primitive cell)
supercell    spins             above parallel (meV a primitive cell)  gap (eV)
100/010/001  uddduudu          -5.189                                 2.04
100/010/001  uduududd          -4.681                                 2.04
100/010/001  uddduddu          -4.303                                 2.04
101/011/002  duuuduuddududdud  -4.210                                 2.04
100/010/001  uduuduuu          -4.040                                 2.04
101/010/002  udududduududuudu  -3.735                                 2.04
100/011/002  uuuduuuudddudddd  -3.445                                 2.04
100/010/001  uddudddd          -3.423                                 2.04
100/020/001  dddudddduuuduuuu  -3.393                                 2.04
110/020/001  uududdudduuduudu  -3.337                                 2.04
100/010/001  uddduuud          -3.334                                 2.04
100/010/001  udududdu          -3.311                                 2.04
100/010/001  uduuuudu          -3.172                                 2.04
110/020/001  dududuududududdu  -3.076                                 2.04

The order that is called the lowest from here on, polymorph S8
uddduudu in 100/010/001

Our DFT code, HSE06, polymorph S8, the lowest order, run in supercell 100/010/001
Crystal: 50 atoms, lattice volume = 737.720 Å³
Magnetization: 0.0000 μB (206.0000 up, 206.0000 down)
Absolute magnetization: 8.9325 μB (∫|ρ↑−ρ↓|, with the PAW one-centre terms)
E sigma→0 (E₀):  -75965.798480 eV

Our DFT code, HSE06, polymorph S8, a rival (uduududd in 100/010/001), run in supercell 100/010/001
Crystal: 50 atoms, lattice volume = 737.720 Å³
Magnetization: 0.0000 μB (206.0000 up, 206.0000 down)
Absolute magnetization: 8.9239 μB (∫|ρ↑−ρ↓|, with the PAW one-centre terms)
E sigma→0 (E₀):  -75965.798428 eV

That rival above the lowest order, polymorph S8. It is the closest among the orders that fit one supercell with the lowest, kept their moments before the hybrid and differ from it in the fitted pairs' alignments. The hybrid's difference is rounded to a hundredth of a meV
functional  meV a primitive cell
r²SCAN+U    0.508
HSE06       0.050

No Monte Carlo for polymorph S8, as the fit doesn't determine the couplings: it misses an order that is left out by over two fifths of the rms energy
range of the orders' energies, a spin, over k_B (K): 12

The lowest order after its own relaxation in r²SCAN+U+D4, polymorph S8
state         atoms  volume (Å³ an atom)  space group  E (eV)        gap (eV)  moments (μB)
lowest order  50     14.745               P1           -76090.15786  2.043     V +0.77,-0.79,-0.78,-0.77,+0.79,+0.78 Ce -0.94,+0.95



Our DFT code, the run with spin–orbit coupling, polymorph S8. Fully relativistic potentials give this energy a zero of its own.
r²SCAN+U gives a shell that isn't half full too little orbital moment, in an f shell by several times, so its orbital and total moments here are unreliable
Magnetization: |M| = 1.9807 μB,  M = (+1.9807, -0.0002, -0.0001) μB
E sigma→0 (E₀):  -76030.092414 eV
--- Hubbard shell moments (per corrected site; Tr N in electrons; μ in μ_B) ---
  shell 0 (V): Tr N=2.7499  μ_S=(+1.0327, -0.0001, +0.0002)  μ_L=(-0.0220, -0.0007, -0.0004)  μ=(+1.0106, -0.0007, -0.0002)
  shell 1 (V): Tr N=2.7780  μ_S=(-1.0571, -0.0001, +0.0001)  μ_L=(+0.0174, -0.0002, -0.0004)  μ=(-1.0398, -0.0004, -0.0003)
  shell 2 (V): Tr N=2.7872  μ_S=(-1.0328, -0.0001, -0.0000)  μ_L=(+0.0223, +0.0089, +0.0077)  μ=(-1.0105, +0.0088, +0.0076)
  shell 3 (V): Tr N=2.7561  μ_S=(-1.0274, -0.0001, +0.0001)  μ_L=(+0.0226, +0.0016, +0.0005)  μ=(-1.0048, +0.0015, +0.0006)
  shell 4 (V): Tr N=2.7853  μ_S=(+1.0634, -0.0001, +0.0002)  μ_L=(-0.0163, -0.0003, +0.0002)  μ=(+1.0471, -0.0003, +0.0003)
  (the other shells' lines are left out)

Our DFT code, high-frequency dielectric response in HSE06, polymorph S8
The run left the spins that it started with, so it sets no share of exact exchange, and the final method is HSE06+D4.

On the structure relaxed in HSE06+D4, polymorph S8 (50 atoms, P1, 15.091 Å³ an atom). The gaps are between the points of a coarse k-mesh, and so are upper limits
method and order          E (eV)        gap (eV)  net moment (μB)  moments (μB)
HSE06+D4, lowest order    -75970.33416  2.12      0.0              V +0.72,-0.74,-0.73,-0.72,+0.74,+0.73 Ce -0.94,+0.94
HSE06+D4, parallel spins  -75970.31196  2.114     8.0              V +0.73,+0.75,+0.73,+0.73,+0.75,+0.73 Ce +0.94,+0.94

The lowest order's own cell after that relaxation, and its moments over 0.3 μB, polymorph S8
a =   5.4028   0.3359   0.1940  (Å; length 5.417)
b =   2.1686  10.7537   0.0531  (Å; length 10.970)
c =   2.2089   2.4261  13.2256  (Å; length 13.627)
element  fractional position   moment (μB)
V        0.3468 0.0702 0.1783  +0.72
V        0.8593 0.8898 0.3352  -0.74
V        0.0666 0.3140 0.5203  -0.73
V        0.8598 0.5719 0.6804  -0.72
V        0.3739 0.3893 0.8353  +0.74
V        0.5761 0.8121 0.0189  +0.72
Ce       0.4586 0.6023 0.4442  -0.94
Ce       0.9622 0.1004 0.9423  +0.94

### Limits

An order is the lowest only among the collinear ones that were tried, and on the one state of the open shells that they started from. Any temperature is for classical spins with fitted couplings. For an open f shell that isn't half filled, those leave out the shell's large anisotropy, and the temperature is no prediction.

## Thermal expansion and heat capacity of polymorph S8

The phonons here are calculated in the learned interatomic potential that was used for the structure search.

A harmonic crystal doesn't expand. A real one does because its frequencies change with strain, so that straining it can lower the phonons' free energy at the cost of some elastic energy. Two routes are taken. The first expands to first order about the static structure, which gives every direction. The second finds the least of the free energy over several volumes, which also gives the bulk modulus against temperature, but it keeps the static shape of the cell at each volume. Neither includes the change of frequency that the phonons' own amplitudes bring.

### Polymorph S8

The structure (P1, 50 atoms) was taken from DFT and relaxed again in the learned potential, since phonons need a structure at rest in the forces that are used. Its volume went from 14.368 to 14.486 Å³ per atom, a change of 0.8%, and the furthest that an atom moved within the cell was 0.167 Å. The conventional cell is then a = 5.383, b = 10.485 and c = 13.310 Å, with α = 78.9°, β = 82.7° and γ = 81.0°.

The force constants come from moving each of the 50 atoms of the primitive cell by ±0.02 Å along three axes, in a supercell of 3000 atoms whose shortest repeat is 36.4 Å. On a mesh of 12×6×4 wave vectors, which avoids Γ, the frequencies reach 25.77 THz and average 9.45 THz. The lowest is 0.19 THz, so none is imaginary.

The mesh's modes are spread as follows, per atom of the crystal. Each mode is divided among the elements by their shares of its kinetic energy.

| Frequency (THz) | All | F | V | Sb | Ce |
| --- | --- | --- | --- | --- | --- |
| 0.00 to 0.86 | 0.0242 | 0.0119 | 0.0040 | 0.0038 | 0.0045 |
| 0.86 to 1.72 | 0.1268 | 0.0742 | 0.0143 | 0.0271 | 0.0112 |
| 1.72 to 2.58 | 0.1939 | 0.1405 | 0.0230 | 0.0185 | 0.0119 |
| 2.58 to 3.44 | 0.2147 | 0.1704 | 0.0202 | 0.0067 | 0.0174 |
| 3.44 to 4.30 | 0.2011 | 0.1533 | 0.0131 | 0.0049 | 0.0298 |
| 4.30 to 5.15 | 0.1964 | 0.1575 | 0.0160 | 0.0049 | 0.0180 |
| 5.15 to 6.01 | 0.1606 | 0.1410 | 0.0106 | 0.0011 | 0.0078 |
| 6.01 to 6.87 | 0.1904 | 0.1709 | 0.0140 | 0.0010 | 0.0046 |
| 6.87 to 7.73 | 0.1432 | 0.1234 | 0.0144 | 0.0026 | 0.0028 |
| 7.73 to 8.59 | 0.2057 | 0.1736 | 0.0180 | 0.0118 | 0.0022 |
| 8.59 to 9.45 | 0.2171 | 0.1768 | 0.0292 | 0.0072 | 0.0039 |
| 9.45 to 10.31 | 0.1260 | 0.0985 | 0.0221 | 0.0022 | 0.0032 |
| 10.31 to 11.17 | 0.1100 | 0.0956 | 0.0106 | 0.0031 | 0.0007 |
| 11.17 to 12.03 | 0.0900 | 0.0636 | 0.0240 | 0.0011 | 0.0013 |
| 12.89 to 13.75 | 0.0400 | 0.0344 | 0.0054 | 0.0001 | 0.0001 |
| 14.61 to 15.46 | 0.1250 | 0.1041 | 0.0205 | 0.0003 | 0.0001 |
| 15.46 to 16.32 | 0.1003 | 0.0829 | 0.0159 | 0.0014 | 0.0001 |
| 16.32 to 17.18 | 0.0332 | 0.0264 | 0.0063 | 0.0004 | 0.0001 |
| 17.18 to 18.04 | 0.0494 | 0.0401 | 0.0090 | 0.0003 | 0.0001 |
| 18.04 to 18.90 | 0.0653 | 0.0558 | 0.0069 | 0.0026 | 0.0001 |
| 18.90 to 19.76 | 0.0632 | 0.0534 | 0.0092 | 0.0005 | 0.0001 |
| 19.76 to 20.62 | 0.0036 | 0.0029 | 0.0007 | 0.0000 | 0.0000 |
| 20.62 to 21.48 | 0.1167 | 0.1028 | 0.0029 | 0.0109 | 0.0000 |
| 21.48 to 22.34 | 0.0676 | 0.0535 | 0.0070 | 0.0071 | 0.0000 |
| 22.34 to 23.20 | 0.0210 | 0.0160 | 0.0047 | 0.0003 | 0.0000 |
| 23.20 to 24.06 | 0.0347 | 0.0248 | 0.0098 | 0.0001 | 0.0000 |
| 24.06 to 24.92 | 0.0539 | 0.0345 | 0.0192 | 0.0002 | 0.0000 |
| 24.92 to 25.77 | 0.0261 | 0.0170 | 0.0091 | 0.0001 | 0.0000 |

#### Heat capacity and entropy

With x = hν/kT, a mode adds k·x²eˣ/(eˣ − 1)² to the heat capacity, k[x/(eˣ − 1) − ln(1 − e⁻ˣ)] to the entropy, and hν/2 + kT ln(1 − e⁻ˣ) to the free energy. These are averaged over the mesh, and given per atom. The mean square frequency is 131.59 THz², which corresponds to a Debye temperature of (h/k)·√(5⟨ν²⟩/3) = 711 K.

| T (K) | Free energy (meV) | Energy (meV) | Entropy (k) | Cv (k) | Cv (J/(g K)) |
| --- | --- | --- | --- | --- | --- |
| 0 | 58.61 | 58.61 | 0.0000 | 0.0000 | 0.0000 |
| 30 | 58.51 | 58.83 | 0.1227 | 0.2544 | 0.0665 |
| 40 | 58.37 | 59.11 | 0.2161 | 0.4027 | 0.1053 |
| 50 | 58.14 | 59.52 | 0.3220 | 0.5523 | 0.1445 |
| 75 | 57.13 | 61.10 | 0.6144 | 0.9073 | 0.2373 |
| 100 | 55.48 | 63.40 | 0.9187 | 1.2145 | 0.3177 |
| 125 | 53.18 | 66.30 | 1.2181 | 1.4697 | 0.3844 |
| 150 | 50.24 | 69.70 | 1.5053 | 1.6811 | 0.4397 |
| 200 | 42.59 | 77.68 | 2.0361 | 2.0062 | 0.5248 |
| 250 | 32.78 | 86.85 | 2.5101 | 2.2379 | 0.5854 |
| 300 | 21.03 | 96.87 | 2.9337 | 2.4047 | 0.6290 |
| 350 | 7.56 | 107.51 | 3.3140 | 2.5265 | 0.6609 |
| 400 | −7.47 | 118.60 | 3.6576 | 2.6167 | 0.6844 |
| 450 | −23.92 | 130.03 | 3.9699 | 2.6846 | 0.7022 |
| 500 | −41.64 | 141.71 | 4.2555 | 2.7368 | 0.7159 |
| 600 | −80.55 | 165.63 | 4.7614 | 2.8096 | 0.7349 |
| 700 | −123.51 | 190.06 | 5.1983 | 2.8565 | 0.7472 |
| 800 | −169.99 | 214.82 | 5.5819 | 2.8882 | 0.7555 |
| 900 | −219.59 | 239.81 | 5.9235 | 2.9107 | 0.7613 |
| 1000 | −271.98 | 264.97 | 6.2311 | 2.9270 | 0.7656 |

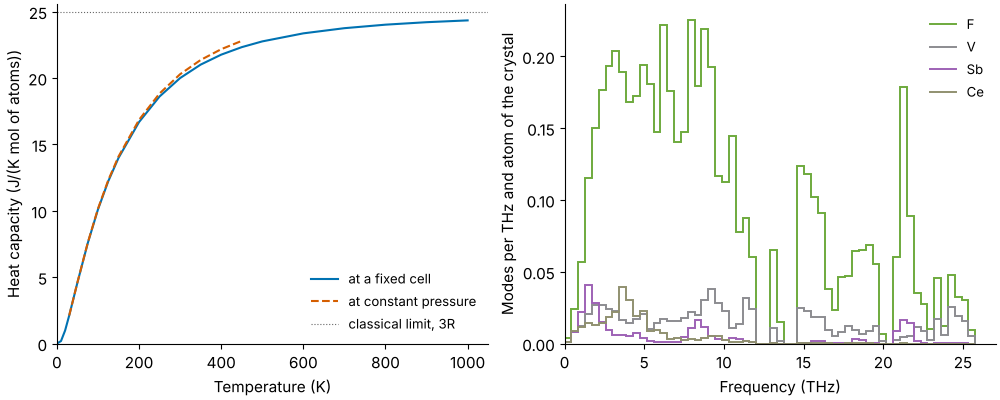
The lattice's heat capacity in S8 (left), and the density of the phonons from which it comes, divided among the elements by their shares of each mode's kinetic energy (right). The curve at constant pressure ends before the strain from warming passes 1.7% in the mean or 3% in one direction.

#### Stiffness

The cell was strained by ±0.6% in each of the six Voigt directions, with shears as engineering strains, and its atoms were relaxed each time. x, y and z are the Cartesian axes in which the conventional cell's unit vectors are a = (1.000, 0.006, 0.003), b = (0.150, 0.989, 0.003), c = (0.124, 0.173, 0.977). Stresses are in GPa, and positive in tension.

| Strain | xx | yy | zz | yz | xz | xy | Energy (meV/atom) | Largest shift (Å) |
| --- | --- | --- | --- | --- | --- | --- | --- | --- |
| +xx | 0.283 | 0.055 | 0.102 | −0.056 | 0.013 | −0.010 | 0.079 | 0.023 |
| −xx | −0.292 | −0.059 | −0.105 | 0.056 | −0.015 | 0.009 | 0.082 | 0.022 |
| +yy | 0.053 | 0.127 | 0.056 | −0.031 | −0.004 | −0.020 | 0.035 | 0.041 |
| −yy | −0.060 | −0.149 | −0.061 | 0.031 | 0.002 | 0.016 | 0.042 | 0.040 |
| +zz | 0.100 | 0.055 | 0.205 | −0.044 | 0.013 | −0.014 | 0.059 | 0.047 |
| −zz | −0.107 | −0.061 | −0.218 | 0.040 | −0.013 | 0.014 | 0.061 | 0.047 |
| +yz | −0.057 | −0.032 | −0.042 | 0.053 | −0.001 | 0.016 | 0.017 | 0.034 |
| −yz | 0.054 | 0.030 | 0.042 | −0.055 | −0.001 | −0.018 | 0.018 | 0.035 |
| +xz | 0.013 | −0.004 | 0.013 | −0.001 | 0.176 | −0.090 | 0.050 | 0.019 |
| −xz | −0.015 | 0.002 | −0.014 | 0.000 | −0.176 | 0.089 | 0.051 | 0.019 |
| +xy | −0.010 | −0.021 | −0.014 | 0.017 | −0.090 | 0.079 | 0.024 | 0.022 |
| −xy | 0.008 | 0.016 | 0.013 | −0.017 | 0.089 | −0.081 | 0.025 | 0.022 |

Each column of the stiffness is the difference between two such stresses over 0.012. So C₁₁ = (0.283 − (−0.292))/0.012 = 47.9 GPa. Making the matrix symmetric and giving it the relaxed structure's symmetry changes no entry by more than 0.1 GPa.

| C (GPa) | xx | yy | zz | yz | xz | xy |
| --- | --- | --- | --- | --- | --- | --- |
| xx | 47.9 | 9.4 | 17.3 | −9.3 | 2.3 | −1.5 |
| yy | 9.4 | 23.0 | 9.7 | −5.1 | −0.5 | −3.1 |
| zz | 17.3 | 9.7 | 35.3 | −7.0 | 2.2 | −2.3 |
| yz | −9.3 | −5.1 | −7.0 | 9.0 | 0.0 | 2.8 |
| xz | 2.3 | −0.5 | 2.2 | 0.0 | 29.3 | −15.0 |
| xy | −1.5 | −3.1 | −2.3 | 2.8 | −15.0 | 13.3 |

Its least eigenvalue is 2.8 GPa, so it resists every strain. Its inverse is the compliance S, and one over the sum of S's upper left nine entries is the static bulk modulus under even pressure, 12.9 GPa.

#### Grüneisen parameters

The force constants were calculated again in each of the twelve strained cells. A mode with eigenvector e and angular frequency ω then has γᵢ = −⟨e|∂D/∂εᵢ|e⟩/(2ω²) = −∂ln ω/∂εᵢ, where D is the dynamical matrix, and its volume parameter is the mean of γ along x, y and z. The optical modes at Γ are these. Modes within 0.005 THz share their mean. No separate long-range electric term is added to the phonons, so the splitting of longitudinal from transverse optical modes is missing at Γ and rough near it.

| Mode | THz | Mostly | γ xx | γ yy | γ zz | γ volume |
| --- | --- | --- | --- | --- | --- | --- |
| 4 | 0.77 | F 52% | 1.48 | 3.77 | 3.11 | 2.79 |
| 5 | 1.06 | F 56% | 2.27 | 2.61 | 0.95 | 1.94 |
| 6 | 1.31 | F 74% | 0.67 | 0.39 | −0.33 | 0.24 |
| 7 | 1.34 | F 55% | 2.03 | 1.31 | 1.51 | 1.62 |
| 8 | 1.64 | F 60% | 2.19 | 3.13 | 1.32 | 2.21 |
| 9 | 1.78 | F 75% | −0.21 | 0.54 | −0.77 | −0.15 |
| 10 | 1.84 | F 65% | 0.42 | 0.51 | 0.11 | 0.35 |
| 11 | 1.96 | F 60% | 0.06 | 0.45 | −0.13 | 0.13 |
| 12 | 1.98 | F 86% | −0.28 | 0.68 | 0.24 | 0.22 |
| 13 | 2.04 | F 78% | −0.31 | 1.16 | 1.82 | 0.89 |
| 14 | 2.19 | F 80% | −0.30 | 0.39 | 0.26 | 0.12 |
| 15 | 2.26 | F 77% | 0.70 | 0.36 | 1.65 | 0.91 |
| 16 | 2.35 | F 79% | 0.86 | 1.43 | 2.46 | 1.58 |
| 17 | 2.46 | F 76% | 0.28 | 1.23 | 1.69 | 1.07 |
| 18 | 2.50 | F 78% | 0.96 | 1.19 | 1.22 | 1.12 |
| 19 | 2.65 | F 82% | 1.62 | 1.03 | 1.84 | 1.49 |
| 20 | 2.72 | F 75% | −0.10 | 0.23 | 1.03 | 0.39 |
| 21 | 2.79 | F 73% | −0.07 | 0.93 | 0.81 | 0.55 |
| 22 | 2.89 | F 73% | 1.75 | 1.09 | 2.48 | 1.77 |
| 23 | 2.92 | F 83% | 2.63 | 0.62 | 1.42 | 1.56 |
| 24 | 2.98 | F 77% | 0.93 | 1.35 | 1.45 | 1.24 |
| 25 | 3.04 | F 87% | 0.93 | 1.25 | 1.25 | 1.14 |
| 26 | 3.21 | F 74% | 0.36 | 0.50 | 1.62 | 0.82 |
| 27 | 3.27 | F 84% | 0.84 | 1.06 | 1.97 | 1.29 |
| 28 | 3.28 | F 85% | 1.41 | 0.52 | 1.76 | 1.23 |
| 29 | 3.42 | F 82% | −0.03 | 0.42 | 1.42 | 0.60 |
| 30 | 3.45 | F 92% | −0.25 | 0.30 | 0.75 | 0.27 |
| 31 | 3.63 | F 81% | 0.23 | 1.11 | 1.64 | 0.99 |
| 32 | 3.68 | F 81% | 0.45 | 1.32 | 1.60 | 1.12 |
| 33 | 3.73 | F 72% | 0.94 | 0.89 | 0.92 | 0.92 |
| 34 | 3.82 | F 75% | 0.51 | 1.58 | 1.52 | 1.20 |
| 35 | 3.87 | F 74% | 0.32 | 0.83 | 1.11 | 0.75 |
| 36 | 3.98 | F 74% | 0.10 | 0.60 | 0.73 | 0.48 |
| 37 | 4.07 | F 65% | 0.03 | 0.50 | 0.60 | 0.38 |
| 38 | 4.18 | F 79% | 0.41 | 0.48 | 0.83 | 0.57 |
| 39 | 4.24 | F 76% | 0.21 | 0.55 | 1.09 | 0.62 |
| 40 | 4.33 | F 82% | 0.46 | 0.14 | 0.57 | 0.39 |
| 41 | 4.58 | F 80% | 0.68 | 0.52 | 0.72 | 0.64 |
| 42 | 4.64 | F 82% | 1.12 | 0.79 | 1.16 | 1.02 |
| 43 | 4.71 | F 85% | 0.65 | 0.75 | 1.05 | 0.82 |
| 44 | 4.76 | F 83% | 0.96 | 0.85 | 1.00 | 0.94 |
| 45 | 4.87 | F 76% | 0.83 | 0.51 | 1.10 | 0.81 |
| 46 | 4.94 | F 80% | 1.24 | 1.08 | 1.09 | 1.14 |
| 47 | 5.01 | F 74% | 0.88 | 0.45 | 0.47 | 0.60 |
| 48 | 5.13 | F 90% | 0.73 | 0.26 | 0.89 | 0.63 |
| 49 | 5.13 | F 88% | 0.33 | 0.68 | 1.24 | 0.75 |
| 50 | 5.28 | F 94% | 0.63 | 0.82 | 0.81 | 0.75 |
| 51 | 5.43 | F 83% | 0.74 | 0.79 | 0.94 | 0.82 |
| 52 | 5.48 | F 90% | 0.62 | 0.42 | 0.42 | 0.49 |
| 53 | 5.53 | F 92% | 0.55 | 0.51 | 0.39 | 0.48 |
| 54 | 5.83 | F 87% | 0.92 | 0.19 | 0.35 | 0.49 |
| 55 | 5.95 | F 88% | 0.58 | 0.46 | 0.76 | 0.60 |
| 56 | 5.96 | F 80% | 0.95 | 0.33 | 0.19 | 0.49 |
| 57 | 6.01 | F 95% | 0.30 | 0.41 | 0.44 | 0.38 |
| 58 | 6.12 | F 86% | 0.31 | 0.25 | 0.42 | 0.33 |
| 59 | 6.13 | F 83% | 0.56 | 0.16 | 0.26 | 0.32 |
| 60 | 6.26 | F 85% | 0.01 | −0.03 | 0.16 | 0.04 |
| 61 | 6.30 | F 96% | 0.67 | 0.39 | 0.67 | 0.58 |
| 62 | 6.43 | F 93% | 0.31 | 0.51 | 0.46 | 0.42 |
| 63 | 6.60 | F 90% | 0.30 | 0.34 | 0.41 | 0.35 |
| 64 | 6.69 | F 92% | 0.21 | 0.44 | 0.20 | 0.28 |
| 65 | 6.80 | F 90% | 0.45 | 0.23 | 0.40 | 0.36 |
| 66 | 6.95 | F 80% | 0.41 | 0.16 | 0.04 | 0.21 |
| 67 | 7.02 | F 85% | 0.38 | 0.39 | 0.20 | 0.33 |
| 68 | 7.22 | F 81% | 0.47 | 0.07 | 0.04 | 0.20 |
| 69 | 7.34 | F 82% | 0.37 | 0.15 | 0.07 | 0.20 |
| 70 | 7.39 | F 93% | 0.16 | 0.47 | 0.31 | 0.31 |
| 71 | 7.49 | F 80% | 0.30 | 0.10 | 0.06 | 0.16 |
| 72 | 7.61 | F 79% | 0.07 | −0.01 | 0.21 | 0.09 |
| 73 | 7.83 | F 90% | 0.71 | 0.17 | 0.15 | 0.34 |
| 74 | 7.96 | F 88% | 0.57 | 0.11 | 0.03 | 0.24 |
| 75 | 7.99 | F 88% | 0.68 | 0.25 | 0.30 | 0.41 |
| 76 | 8.04 | F 83% | 0.48 | 0.09 | 0.00 | 0.19 |
| 77 | 8.06 | F 89% | 0.68 | 0.20 | 0.14 | 0.34 |
| 78 | 8.13 | F 85% | 0.29 | 0.06 | 0.13 | 0.16 |
| 79 | 8.20 | F 83% | 0.19 | −0.02 | −0.09 | 0.03 |
| 80 | 8.34 | F 82% | 0.12 | 0.18 | 0.18 | 0.16 |
| 81 | 8.41 | F 83% | 0.16 | 0.15 | 0.39 | 0.23 |
| 82 | 8.49 | F 87% | 0.44 | 0.18 | 0.23 | 0.28 |
| 83 | 8.56 | F 87% | 0.43 | 0.14 | 0.22 | 0.26 |
| 84 | 8.69 | F 81% | 0.14 | 0.05 | 0.00 | 0.06 |
| 85 | 8.79 | F 82% | 0.40 | 0.17 | 0.30 | 0.29 |
| 86 | 8.85 | F 89% | 0.32 | 0.11 | 0.07 | 0.16 |
| 87 | 8.92 | F 82% | 0.09 | 0.20 | 0.27 | 0.19 |
| 88 | 8.97 | F 90% | 0.74 | 0.30 | 0.30 | 0.45 |
| 89 | 9.09 | F 81% | 0.23 | 0.12 | 0.14 | 0.16 |
| 90 | 9.20 | F 73% | 0.17 | 0.27 | 0.18 | 0.21 |
| 91 | 9.25 | F 79% | 0.17 | 0.10 | 0.26 | 0.18 |
| 92 | 9.33 | F 68% | 0.34 | 0.30 | 0.25 | 0.30 |
| 93 | 9.37 | F 86% | 0.29 | 0.19 | 0.19 | 0.22 |
| 94 | 9.42 | F 87% | 0.15 | 0.20 | 0.38 | 0.24 |
| 95 | 9.69 | F 73% | 0.48 | 0.20 | 0.30 | 0.33 |
| 96 | 9.72 | F 70% | 0.47 | 0.11 | 0.20 | 0.26 |
| 97 | 9.85 | F 80% | 0.18 | 0.04 | 0.15 | 0.12 |
| 98 | 9.96 | F 67% | 0.34 | 0.09 | 0.12 | 0.19 |
| 99 | 10.11 | F 76% | 0.53 | 0.10 | 0.34 | 0.33 |
| 100 | 10.21 | F 85% | 0.27 | 0.25 | 0.50 | 0.34 |
| 101 | 10.48 | F 86% | 0.23 | 0.08 | 0.23 | 0.18 |
| 102 | 10.55 | F 88% | 0.29 | 0.28 | 0.31 | 0.29 |
| 103 | 10.60 | F 91% | 0.41 | 0.00 | 0.37 | 0.26 |
| 104 | 10.76 | F 85% | 0.87 | 0.45 | 0.52 | 0.61 |
| 105 | 10.81 | F 77% | 0.45 | 0.22 | 0.16 | 0.28 |
| 106 | 10.91 | F 87% | 0.67 | 0.28 | 0.29 | 0.42 |
| 107 | 10.99 | F 65% | 1.00 | 0.51 | 0.64 | 0.72 |
| 108 | 11.32 | F 81% | 0.57 | 0.57 | 0.62 | 0.59 |
| 109 | 11.45 | F 67% | 0.95 | 0.28 | 0.52 | 0.59 |
| 110 | 11.86 | F 66% | 1.00 | 0.45 | 0.81 | 0.76 |
| 111 | 12.99 | F 81% | 0.59 | 0.89 | 0.06 | 0.51 |
| 112 | 13.29 | F 89% | 0.66 | 0.47 | 0.76 | 0.63 |
| 113 | 14.62 | F 77% | 0.82 | 0.36 | 0.57 | 0.58 |
| 114 | 14.83 | F 88% | 0.70 | 0.32 | 0.51 | 0.51 |
| 115 | 14.88 | F 84% | 0.39 | 0.35 | 0.50 | 0.41 |
| 116 | 14.99 | F 89% | 0.49 | 0.23 | 0.46 | 0.40 |
| 117 | 15.06 | F 83% | 0.46 | 0.31 | 0.57 | 0.45 |
| 118 | 15.11 | F 90% | 0.75 | 0.15 | 0.55 | 0.48 |
| 119 | 15.35 | F 75% | 0.82 | 0.21 | 0.48 | 0.50 |
| 120 | 15.73 | F 94% | −0.26 | −0.08 | −0.07 | −0.14 |
| 121 | 15.77 | F 86% | 0.37 | 0.39 | 0.34 | 0.37 |
| 122 | 15.80 | F 69% | 0.43 | 0.16 | 0.38 | 0.33 |
| 123 | 16.03 | F 81% | 0.34 | 0.32 | 0.37 | 0.34 |
| 124 | 16.09 | F 93% | −0.06 | 0.30 | 0.28 | 0.18 |
| 125 | 16.25 | F 69% | 0.23 | 0.18 | 0.57 | 0.33 |
| 126 | 17.13 | F 85% | 0.42 | 0.22 | 0.29 | 0.31 |
| 127 | 17.50 | F 79% | 0.30 | 0.04 | 0.24 | 0.19 |
| 128 | 17.95 | F 73% | 0.33 | 0.07 | 0.30 | 0.24 |
| 129 | 18.20 | F 85% | 0.14 | 0.03 | 0.13 | 0.10 |
| 130 | 18.46 | F 91% | 0.09 | 0.11 | 0.16 | 0.12 |
| 131 | 18.91 | F 91% | 0.21 | 0.15 | 0.03 | 0.13 |
| 132 | 19.24 | F 92% | 0.21 | 0.20 | 0.16 | 0.19 |
| 133 | 19.73 | F 87% | 0.28 | 0.13 | 0.23 | 0.22 |
| 134 | 19.82 | F 79% | 0.31 | 0.11 | 0.20 | 0.21 |
| 135 | 20.87 | F 82% | 0.05 | 0.05 | 0.08 | 0.06 |
| 136 | 21.10 | F 83% | 0.10 | 0.01 | 0.11 | 0.08 |
| 137 | 21.24 | F 89% | 0.06 | −0.04 | 0.05 | 0.03 |
| 138 | 21.28 | F 85% | 0.06 | −0.13 | 0.15 | 0.02 |
| 139 | 21.32 | F 92% | 0.09 | −0.04 | 0.06 | 0.04 |
| 140 | 21.36 | F 88% | 0.08 | −0.02 | 0.11 | 0.06 |
| 141 | 21.54 | F 84% | 0.10 | −0.07 | 0.05 | 0.03 |
| 142 | 21.68 | F 83% | 0.06 | 0.00 | 0.08 | 0.04 |
| 143 | 21.84 | F 77% | 0.15 | 0.03 | 0.16 | 0.12 |
| 144 | 22.56 | F 75% | 0.15 | 0.12 | 0.19 | 0.15 |
| 145 | 23.15 | F 80% | −0.02 | 0.10 | 0.09 | 0.05 |
| 146 | 23.59 | F 68% | 0.27 | 0.12 | 0.45 | 0.28 |
| 147 | 24.09 | F 65% | 0.02 | −0.04 | 0.01 | 0.00 |
| 148 | 24.64 | F 66% | 0.00 | 0.01 | 0.03 | 0.01 |
| 149 | 24.95 | F 59% | 0.05 | −0.06 | −0.01 | −0.01 |
| 150 | 25.29 | F 65% | −0.05 | 0.15 | 0.05 | 0.05 |

Over the whole mesh, with the branches numbered by frequency at each wave vector:

| Branch | Range (THz) | Mean γ | Its standard deviation | Heat capacity at 300 K (k) | Mostly |
| --- | --- | --- | --- | --- | --- |
| 1 | 0.19 to 1.26 | 2.88 | 1.89 | 0.998 | F 53% |
| 2 | 0.24 to 1.42 | 1.58 | 1.26 | 0.998 | F 55% |
| 3 | 0.37 to 1.50 | 1.53 | 1.10 | 0.997 | F 54% |
| 4 | 0.80 to 1.57 | 1.37 | 0.68 | 0.997 | F 54% |
| 5 | 1.03 to 1.64 | 1.11 | 0.82 | 0.996 | F 59% |
| 6 | 1.19 to 1.68 | 0.97 | 0.57 | 0.995 | F 61% |
| 7 | 1.35 to 1.76 | 0.96 | 0.51 | 0.995 | F 59% |
| 8 | 1.47 to 1.83 | 0.69 | 0.56 | 0.994 | F 62% |
| 9 | 1.59 to 1.88 | 0.55 | 0.44 | 0.993 | F 65% |
| 10 | 1.77 to 2.06 | 0.56 | 0.40 | 0.992 | F 68% |
| 11 | 1.84 to 2.18 | 0.63 | 0.44 | 0.992 | F 69% |
| 12 | 1.94 to 2.27 | 0.65 | 0.36 | 0.991 | F 73% |
| 13 | 1.99 to 2.34 | 0.57 | 0.29 | 0.990 | F 73% |
| 14 | 2.09 to 2.40 | 0.73 | 0.30 | 0.989 | F 73% |
| 15 | 2.20 to 2.49 | 0.75 | 0.23 | 0.988 | F 77% |
| 16 | 2.32 to 2.58 | 1.01 | 0.36 | 0.987 | F 78% |
| 17 | 2.40 to 2.64 | 0.92 | 0.37 | 0.987 | F 79% |
| 18 | 2.45 to 2.74 | 1.09 | 0.32 | 0.986 | F 79% |
| 19 | 2.53 to 2.79 | 1.17 | 0.27 | 0.985 | F 79% |
| 20 | 2.59 to 2.88 | 1.10 | 0.24 | 0.984 | F 77% |
| 21 | 2.69 to 2.94 | 1.20 | 0.22 | 0.983 | F 78% |
| 22 | 2.84 to 3.03 | 1.08 | 0.21 | 0.982 | F 78% |
| 23 | 2.92 to 3.12 | 1.16 | 0.25 | 0.981 | F 79% |
| 24 | 2.97 to 3.17 | 1.05 | 0.25 | 0.980 | F 80% |
| 25 | 3.06 to 3.26 | 0.99 | 0.21 | 0.979 | F 81% |
| 26 | 3.19 to 3.33 | 0.94 | 0.19 | 0.978 | F 81% |
| 27 | 3.23 to 3.42 | 0.99 | 0.21 | 0.977 | F 79% |
| 28 | 3.29 to 3.49 | 1.15 | 0.21 | 0.976 | F 82% |
| 29 | 3.38 to 3.56 | 1.03 | 0.30 | 0.975 | F 81% |
| 30 | 3.46 to 3.65 | 0.84 | 0.20 | 0.973 | F 79% |
| 31 | 3.57 to 3.70 | 0.75 | 0.17 | 0.972 | F 77% |
| 32 | 3.66 to 3.82 | 0.78 | 0.13 | 0.971 | F 70% |
| 33 | 3.72 to 3.88 | 0.88 | 0.12 | 0.970 | F 71% |
| 34 | 3.78 to 3.97 | 0.80 | 0.20 | 0.968 | F 73% |
| 35 | 3.86 to 4.05 | 0.72 | 0.11 | 0.967 | F 78% |
| 36 | 3.94 to 4.15 | 0.74 | 0.16 | 0.966 | F 78% |
| 37 | 4.02 to 4.23 | 0.60 | 0.18 | 0.964 | F 77% |
| 38 | 4.16 to 4.33 | 0.69 | 0.18 | 0.963 | F 78% |
| 39 | 4.25 to 4.42 | 0.56 | 0.15 | 0.961 | F 78% |
| 40 | 4.33 to 4.50 | 0.65 | 0.18 | 0.959 | F 79% |
| 41 | 4.48 to 4.59 | 0.71 | 0.12 | 0.957 | F 81% |
| 42 | 4.56 to 4.69 | 0.71 | 0.10 | 0.955 | F 80% |
| 43 | 4.66 to 4.79 | 0.73 | 0.19 | 0.954 | F 81% |
| 44 | 4.74 to 4.86 | 0.78 | 0.16 | 0.952 | F 80% |
| 45 | 4.80 to 4.95 | 0.84 | 0.13 | 0.951 | F 78% |
| 46 | 4.91 to 5.02 | 0.79 | 0.16 | 0.949 | F 80% |
| 47 | 4.96 to 5.11 | 0.85 | 0.16 | 0.948 | F 81% |
| 48 | 5.03 to 5.17 | 0.68 | 0.14 | 0.946 | F 83% |
| 49 | 5.13 to 5.29 | 0.58 | 0.10 | 0.944 | F 87% |
| 50 | 5.27 to 5.37 | 0.65 | 0.11 | 0.942 | F 91% |
| 51 | 5.32 to 5.43 | 0.63 | 0.11 | 0.940 | F 91% |
| 52 | 5.43 to 5.50 | 0.55 | 0.09 | 0.939 | F 91% |
| 53 | 5.53 to 5.71 | 0.50 | 0.10 | 0.935 | F 87% |
| 54 | 5.70 to 5.85 | 0.50 | 0.05 | 0.932 | F 86% |
| 55 | 5.82 to 5.96 | 0.55 | 0.07 | 0.929 | F 85% |
| 56 | 5.95 to 6.07 | 0.53 | 0.12 | 0.927 | F 87% |
| 57 | 6.00 to 6.11 | 0.53 | 0.09 | 0.926 | F 88% |
| 58 | 6.06 to 6.20 | 0.47 | 0.16 | 0.924 | F 88% |
| 59 | 6.12 to 6.25 | 0.40 | 0.15 | 0.922 | F 90% |
| 60 | 6.20 to 6.31 | 0.37 | 0.13 | 0.920 | F 90% |
| 61 | 6.31 to 6.43 | 0.48 | 0.07 | 0.918 | F 92% |
| 62 | 6.42 to 6.57 | 0.53 | 0.08 | 0.915 | F 93% |
| 63 | 6.55 to 6.69 | 0.32 | 0.11 | 0.912 | F 92% |
| 64 | 6.65 to 6.77 | 0.27 | 0.06 | 0.910 | F 90% |
| 65 | 6.74 to 6.85 | 0.32 | 0.09 | 0.907 | F 88% |
| 66 | 6.81 to 6.95 | 0.35 | 0.09 | 0.905 | F 84% |
| 67 | 6.95 to 7.11 | 0.34 | 0.07 | 0.901 | F 89% |
| 68 | 7.02 to 7.27 | 0.22 | 0.05 | 0.899 | F 86% |
| 69 | 7.18 to 7.36 | 0.23 | 0.04 | 0.895 | F 87% |
| 70 | 7.25 to 7.46 | 0.27 | 0.07 | 0.892 | F 89% |
| 71 | 7.37 to 7.59 | 0.24 | 0.09 | 0.889 | F 84% |
| 72 | 7.43 to 7.83 | 0.20 | 0.14 | 0.885 | F 84% |
| 73 | 7.55 to 7.88 | 0.33 | 0.08 | 0.882 | F 88% |
| 74 | 7.61 to 7.97 | 0.31 | 0.07 | 0.879 | F 86% |
| 75 | 7.76 to 8.02 | 0.26 | 0.05 | 0.877 | F 88% |
| 76 | 7.85 to 8.07 | 0.26 | 0.07 | 0.875 | F 87% |
| 77 | 7.91 to 8.14 | 0.24 | 0.07 | 0.873 | F 86% |
| 78 | 8.00 to 8.22 | 0.19 | 0.05 | 0.871 | F 85% |
| 79 | 8.08 to 8.31 | 0.15 | 0.06 | 0.868 | F 84% |
| 80 | 8.16 to 8.40 | 0.21 | 0.06 | 0.866 | F 84% |
| 81 | 8.23 to 8.45 | 0.20 | 0.07 | 0.864 | F 83% |
| 82 | 8.39 to 8.53 | 0.19 | 0.12 | 0.860 | F 81% |
| 83 | 8.43 to 8.68 | 0.14 | 0.08 | 0.857 | F 79% |
| 84 | 8.55 to 8.76 | 0.14 | 0.05 | 0.855 | F 81% |
| 85 | 8.64 to 8.82 | 0.19 | 0.07 | 0.852 | F 84% |
| 86 | 8.72 to 8.91 | 0.16 | 0.07 | 0.850 | F 83% |
| 87 | 8.76 to 8.96 | 0.23 | 0.06 | 0.848 | F 83% |
| 88 | 8.84 to 9.03 | 0.28 | 0.06 | 0.846 | F 83% |
| 89 | 8.93 to 9.12 | 0.22 | 0.06 | 0.843 | F 82% |
| 90 | 9.04 to 9.21 | 0.23 | 0.03 | 0.840 | F 83% |
| 91 | 9.08 to 9.32 | 0.25 | 0.03 | 0.838 | F 80% |
| 92 | 9.15 to 9.36 | 0.25 | 0.04 | 0.835 | F 78% |
| 93 | 9.26 to 9.42 | 0.23 | 0.03 | 0.833 | F 79% |
| 94 | 9.32 to 9.51 | 0.24 | 0.02 | 0.830 | F 79% |
| 95 | 9.50 to 9.68 | 0.25 | 0.06 | 0.826 | F 80% |
| 96 | 9.58 to 9.74 | 0.31 | 0.03 | 0.824 | F 75% |
| 97 | 9.78 to 9.88 | 0.16 | 0.02 | 0.817 | F 72% |
| 98 | 9.92 to 9.99 | 0.18 | 0.01 | 0.813 | F 71% |
| 99 | 9.99 to 10.09 | 0.15 | 0.07 | 0.811 | F 86% |
| 100 | 10.14 to 10.22 | 0.28 | 0.04 | 0.806 | F 85% |
| 101 | 10.36 to 10.49 | 0.20 | 0.01 | 0.797 | F 89% |
| 102 | 10.54 to 10.60 | 0.21 | 0.03 | 0.793 | F 90% |
| 103 | 10.60 to 10.69 | 0.28 | 0.04 | 0.790 | F 91% |
| 104 | 10.68 to 10.81 | 0.44 | 0.03 | 0.786 | F 90% |
| 105 | 10.82 to 11.03 | 0.17 | 0.08 | 0.779 | F 81% |
| 106 | 10.90 to 11.51 | 0.71 | 0.09 | 0.769 | F 73% |
| 107 | 11.01 to 11.61 | 0.64 | 0.05 | 0.764 | F 69% |
| 108 | 11.32 to 11.68 | 0.63 | 0.04 | 0.760 | F 74% |
| 109 | 11.46 to 11.76 | 0.65 | 0.05 | 0.756 | F 70% |
| 110 | 11.77 to 11.88 | 0.72 | 0.02 | 0.749 | F 69% |
| 111 | 13.00 to 13.10 | 0.51 | 0.01 | 0.704 | F 83% |
| 112 | 13.29 to 13.33 | 0.60 | 0.01 | 0.694 | F 89% |
| 113 | 14.64 to 14.87 | 0.56 | 0.04 | 0.642 | F 79% |
| 114 | 14.81 to 14.95 | 0.43 | 0.04 | 0.637 | F 84% |
| 115 | 14.87 to 15.09 | 0.41 | 0.05 | 0.633 | F 85% |
| 116 | 14.93 to 15.17 | 0.47 | 0.04 | 0.629 | F 85% |
| 117 | 15.04 to 15.26 | 0.50 | 0.03 | 0.626 | F 84% |
| 118 | 15.13 to 15.35 | 0.49 | 0.02 | 0.623 | F 83% |
| 119 | 15.33 to 15.68 | 0.38 | 0.05 | 0.612 | F 81% |
| 120 | 15.59 to 15.75 | 0.26 | 0.12 | 0.606 | F 85% |
| 121 | 15.76 to 16.05 | 0.22 | 0.10 | 0.600 | F 82% |
| 122 | 15.82 to 16.17 | 0.22 | 0.10 | 0.595 | F 83% |
| 123 | 15.95 to 16.45 | 0.28 | 0.06 | 0.588 | F 81% |
| 124 | 16.10 to 16.63 | 0.27 | 0.04 | 0.582 | F 81% |
| 125 | 16.26 to 17.33 | 0.27 | 0.05 | 0.561 | F 80% |
| 126 | 16.77 to 17.43 | 0.27 | 0.03 | 0.550 | F 84% |
| 127 | 17.49 to 17.91 | 0.21 | 0.03 | 0.532 | F 78% |
| 128 | 17.80 to 18.26 | 0.23 | 0.03 | 0.520 | F 79% |
| 129 | 18.22 to 18.53 | 0.13 | 0.03 | 0.510 | F 86% |
| 130 | 18.40 to 18.69 | 0.17 | 0.02 | 0.503 | F 86% |
| 131 | 18.78 to 19.08 | 0.15 | 0.01 | 0.492 | F 89% |
| 132 | 19.01 to 19.31 | 0.19 | 0.02 | 0.481 | F 88% |
| 133 | 19.20 to 19.76 | 0.22 | 0.02 | 0.472 | F 82% |
| 134 | 19.40 to 19.82 | 0.23 | 0.01 | 0.467 | F 80% |
| 135 | 20.87 to 21.04 | 0.07 | 0.01 | 0.423 | F 84% |
| 136 | 21.01 to 21.22 | 0.09 | 0.01 | 0.419 | F 85% |
| 137 | 21.17 to 21.26 | 0.02 | 0.00 | 0.414 | F 96% |
| 138 | 21.27 to 21.32 | 0.02 | 0.01 | 0.412 | F 88% |
| 139 | 21.29 to 21.37 | 0.02 | 0.01 | 0.411 | F 89% |
| 140 | 21.36 to 21.52 | 0.05 | 0.01 | 0.407 | F 86% |
| 141 | 21.52 to 21.67 | 0.04 | 0.02 | 0.402 | F 83% |
| 142 | 21.62 to 21.76 | 0.07 | 0.01 | 0.399 | F 83% |
| 143 | 21.83 to 22.18 | 0.06 | 0.02 | 0.389 | F 72% |
| 144 | 22.30 to 22.56 | 0.16 | 0.03 | 0.377 | F 75% |
| 145 | 23.14 to 23.27 | 0.08 | 0.02 | 0.353 | F 79% |
| 146 | 23.54 to 23.75 | 0.19 | 0.07 | 0.342 | F 66% |
| 147 | 24.07 to 24.36 | 0.00 | 0.02 | 0.325 | F 67% |
| 148 | 24.38 to 24.65 | 0.02 | 0.01 | 0.318 | F 63% |
| 149 | 24.60 to 25.14 | 0.03 | 0.03 | 0.309 | F 62% |
| 150 | 24.94 to 25.77 | 0.07 | 0.01 | 0.298 | F 66% |

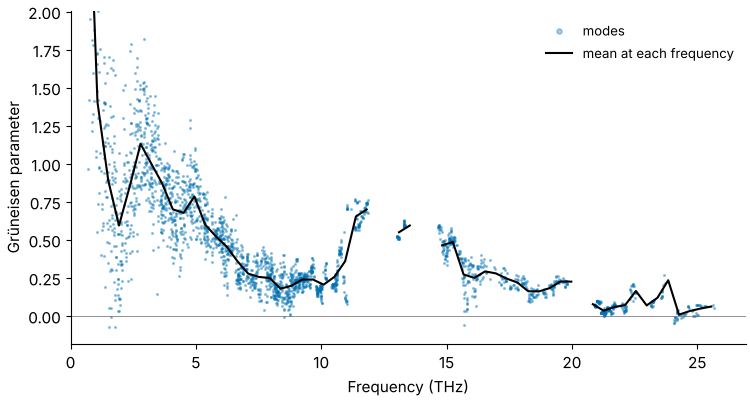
The volume Grüneisen parameters of 2,500 modes of S8 picked at random from the mesh, of which 24 lie outside the plot. A positive one softens as the crystal swells. Modes with a negative one hold 0.8% of the heat capacity at 300 K.

#### Expansion to first order

Warming at a fixed cell builds up a thermal pressure, positive in compression, whose slope with temperature is Σ c·γᵢ/V over the modes, where c is a mode's heat capacity. Letting the cell yield turns that into α = S·Σ c·γ/V. At 300 K, Cv = 2.4047 k per atom and V = 14.486 Å³ per atom, so Cv/V = 2.2920 MPa/K.

| Direction | γ, weighted by heat capacity | Thermal pressure's slope (MPa/K) | α (10⁻⁶/K) |
| --- | --- | --- | --- |
| xx | 0.559 | 1.282 | 11.55 |
| yy | 0.515 | 1.181 | 47.59 |
| zz | 0.589 | 1.351 | 23.88 |
| yz | −0.106 | −0.244 | 12.47 |
| xz | 0.034 | 0.079 | 30.20 |
| xy | 0.059 | 0.135 | 57.78 |

The first three add up to a volume coefficient of 83.0×10⁻⁶/K, and the shears are engineering strains. The tensor's principal values are −8.0, 23.5, 67.5×10⁻⁶/K. Zero-point motion alone swells the static cell by 1.12% in volume. The heat capacity at constant pressure adds T·V·α·C·α, which is 0.0348 k per atom at 300 K.

| T (K) | γ = αBV/Cv | α along a (10⁻⁶/K) | along b | along c | α volume | Volume over the static one (%) | Cp (J/(K mol of atoms)) |
| --- | --- | --- | --- | --- | --- | --- | --- |
| 30 | 1.218 | 1.70 | 21.87 | 7.17 | 22.88 | 1.151 | 2.118 |
| 40 | 1.035 | 2.07 | 27.94 | 10.51 | 30.78 | 1.178 | 3.355 |
| 50 | 0.925 | 2.57 | 32.66 | 13.58 | 37.72 | 1.213 | 4.604 |
| 75 | 0.761 | 4.23 | 40.56 | 19.33 | 50.96 | 1.325 | 7.574 |
| 100 | 0.668 | 5.93 | 45.26 | 22.94 | 59.88 | 1.464 | 10.151 |
| 125 | 0.610 | 7.37 | 48.28 | 25.31 | 66.12 | 1.622 | 12.299 |
| 150 | 0.570 | 8.54 | 50.37 | 26.98 | 70.69 | 1.793 | 14.084 |
| 200 | 0.519 | 10.20 | 52.98 | 29.16 | 76.81 | 2.163 | 16.847 |
| 250 | 0.488 | 11.27 | 54.49 | 30.52 | 80.58 | 2.557 | 18.834 |
| 300 | 0.468 | 11.97 | 55.43 | 31.41 | 83.03 | 2.967 | 20.283 |
| 350 | 0.454 | 12.45 | 56.04 | 32.03 | 84.70 | 3.386 | 21.357 |
| 400 | 0.445 | 12.79 | 56.47 | 32.48 | 85.87 | 3.813 | 22.167 |
| 450 | 0.438 | 13.03 | 56.77 | 32.81 | 86.73 | 4.244 | 22.793 |

Under 30 K the mesh is too coarse for the few modes that count. By 500 K the strain from warming has passed 1.7% in the mean or 3% in one direction, and a theory of first order gives no value.

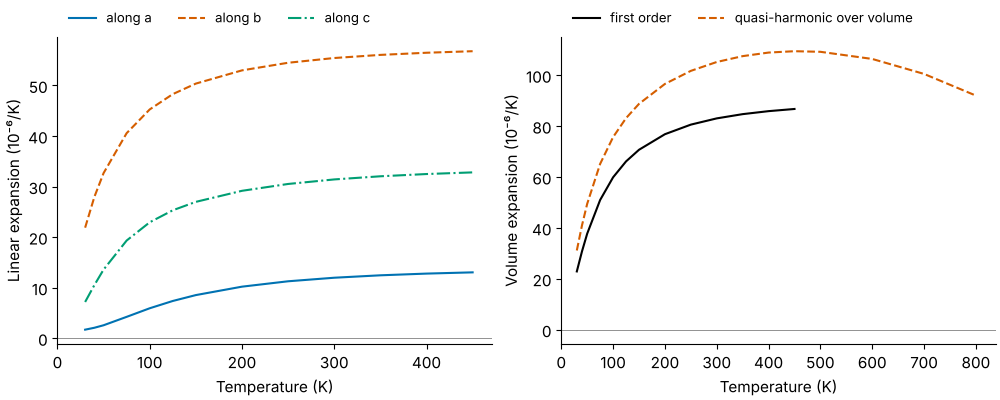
The coefficients of thermal expansion of S8, along the conventional cell's axes to first order (left) and of its volume (right). The first-order curves end before the strain from warming passes 1.7% in the mean or 3% in one direction. The quasi-harmonic curve ends where its least free energy leaves the volumes in the fit, or at 1,000 K.

#### The quasi-harmonic approximation over volume

At each of these volumes the cell's shape and the atoms were relaxed in the static potential, and the phonons were calculated again. Energies are in meV per atom, the static one being measured from the static minimum.

| Change (%) | Volume (Å³/atom) | Static energy | Static pressure (GPa) | Lowest mode (THz) | Mean (THz) | Phonons' free energy at 0 K | 300 K | 600 K | 900 K | In the fit |
| --- | --- | --- | --- | --- | --- | --- | --- | --- | --- | --- |
| −3.5 | 13.979 | 0.85 | 0.581 | 0.23 | 9.534 | 59.15 | 22.35 | −78.11 | −215.98 | yes |
| −2.0 | 14.196 | 0.26 | 0.301 | 0.21 | 9.494 | 58.90 | 21.75 | −79.21 | −217.61 | yes |
| −1.0 | 14.341 | 0.06 | 0.141 | 0.20 | 9.470 | 58.75 | 21.39 | −79.89 | −218.61 | yes |
| 0.0 | 14.486 | 0.00 | 0.001 | 0.19 | 9.448 | 58.61 | 21.03 | −80.55 | −219.59 | yes |
| 1.0 | 14.630 | 0.05 | −0.117 | 0.17 | 9.428 | 58.49 | 20.70 | −81.17 | −220.51 | yes |
| 2.0 | 14.775 | 0.21 | −0.215 | 0.16 | 9.410 | 58.38 | 20.39 | −81.76 | −221.37 | yes |
| 3.5 | 14.993 | 0.57 | −0.319 | 0.12 | 9.388 | 58.24 | 19.93 | −82.64 | −222.68 | yes |
| 5.0 | 15.210 | 0.94 | −0.333 | 0.18 | 9.369 | 58.12 | 19.34 | −83.80 | −224.42 | yes |
| 7.0 | 15.500 | 1.65 | −0.445 | 0.13 | 9.350 | 58.00 | 18.96 | −84.51 | −225.48 | yes |
| 9.5 | 15.862 | 2.75 | −0.510 | 0.09 | 9.336 | 57.92 | 18.65 | −85.11 | −226.37 | yes |

The static energy is fitted by a third-order Birch–Murnaghan curve, which gives the calculated pressures within 0.05 GPa, and the phonons' free energy by a parabola, which misses it at 300 K by at most 0.147 meV per atom. Their sum F is least at the equilibrium volume. There B = V·∂²F/∂V², α = (∂s/∂V)/B with s the entropy, and Cp = Cv + T·V·B·α².

| T (K) | Volume (Å³/atom) | B (GPa) | α volume (10⁻⁶/K) | The same to first order | Cp (J/(K mol of atoms)) |
| --- | --- | --- | --- | --- | --- |
| 0 | 14.6787 | 10.8 | 0.0 | 0.0 | 0.000 |
| 50 | 14.6966 | 10.6 | 49.4 | 37.7 | 4.661 |
| 75 | 14.7178 | 10.5 | 65.2 | 51.0 | 7.630 |
| 100 | 14.7441 | 10.2 | 75.7 | 59.9 | 10.204 |
| 125 | 14.7733 | 10.0 | 83.1 | 66.1 | 12.348 |
| 150 | 14.8053 | 9.8 | 88.7 | 70.7 | 14.130 |
| 200 | 14.8741 | 9.4 | 96.6 | 76.8 | 16.884 |
| 250 | 14.9480 | 9.0 | 101.7 | 80.6 | 18.858 |
| 300 | 15.0257 | 8.6 | 105.2 | 83.0 | 20.290 |
| 350 | 15.1057 | 8.2 | 107.5 | 84.7 | 21.342 |
| 400 | 15.1881 | 7.8 | 108.9 | 85.9 | 22.126 |
| 450 | 15.2709 | 7.5 | 109.4 | 86.7 | 22.720 |
| 500 | 15.3547 | 7.2 | 109.2 | none | 23.176 |
| 600 | 15.5219 | 6.7 | 106.4 | none | 23.806 |
| 700 | 15.6834 | 6.4 | 100.5 | none | 24.192 |
| 800 | 15.8354 | 6.2 | 92.0 | none | 24.427 |

By 900 K the least free energy has left the volumes in the fit, and no value is given.

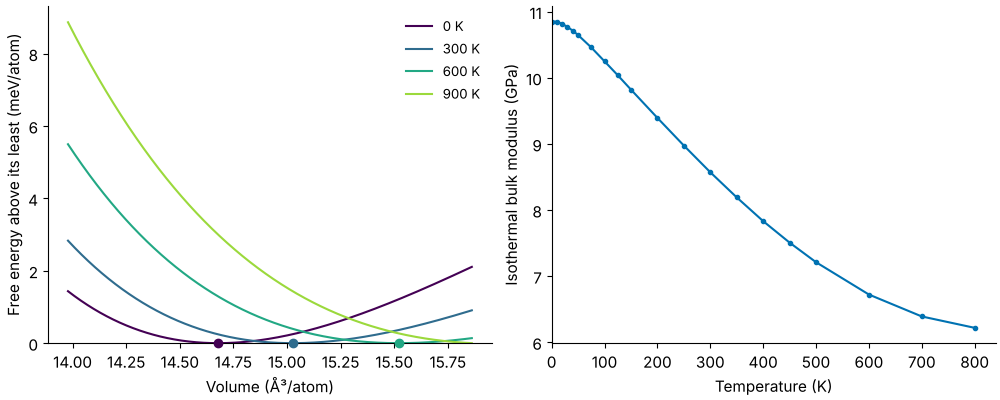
The fitted quasi-harmonic free energy of S8 against volume, each curve measured from its own lowest value, with a dot on each minimum that lies inside the range (left). The bulk modulus is the curvature at the minimum (right).

#### Error bars

The first-order calculation was repeated with a supercell of 1200 atoms, a mesh of 8×4×4 and strains of ±1.0%. Its lowest mode is 0.23 THz. At 300 K the two runs give the following.

| Run | α along a (10⁻⁶/K) | along b | along c | α volume | γ = αBV/Cv | Static B (GPa) | Cp (J/(K mol of atoms)) | Entropy (J/(K mol of atoms)) |
| --- | --- | --- | --- | --- | --- | --- | --- | --- |
| Main | 11.97 | 55.43 | 31.41 | 83.03 | 0.47 | 12.91 | 20.28 | 24.39 |
| Repeated | 11.87 | 55.77 | 30.70 | 82.41 | 0.47 | 12.93 | 20.29 | 24.40 |

| Value | Source | Arithmetic | Change |
| --- | --- | --- | --- |
| Volume expansion, first order (10⁻⁶/K) | supercell, mesh and strain | 82.41 − 83.03 | −0.62 |
| Volume expansion, first order (10⁻⁶/K) | the two theories | 105.19 − 83.03 | 22.16 |
| Volume expansion, quasi-harmonic over volume (10⁻⁶/K) | the two theories | 83.03 − 105.19 | −22.16 |
| Grüneisen parameter, αBV/Cv | supercell, mesh and strain | 0.47 − 0.47 | 0.00 |
| Grüneisen parameter, αBV/Cv | the two theories | 22.16 × 0.0056, which is BV/Cv in 10⁶ K | 0.12 |
| Cp (J/(K mol of atoms)) | supercell, mesh and strain | 20.29 − 20.28 | 0.01 |
| Cp (J/(K mol of atoms)) | the expansion's bar | 2 × 22.17/98.99 × 0.29, which is Cp − Cv; 98.99 is the sum of the principal expansions without their signs | 0.13 |
| Vibrational entropy (J/(K mol of atoms)) | supercell, mesh and strain | 24.40 − 24.39 | 0.01 |
| Static bulk modulus (GPa) | supercell, mesh and strain | 12.93 − 12.91 | 0.02 |

A value's bar is the root of the sum of the squares of its changes, and at least one in the last place that is printed.

### The polymorph's values

| At 300 K | Value | Error bar | The bar covers |
| --- | --- | --- | --- |
| Volume expansion, first order (10⁻⁶/K) | 83.0 | ±22.2 | supercell, mesh and strain; the two theories |
| Volume expansion, quasi-harmonic over volume (10⁻⁶/K) | 105.2 | ±22.2 | the two theories |
| Grüneisen parameter, αBV/Cv | 0.47 | ±0.12 | supercell, mesh and strain; the two theories |
| Cp (J/(K mol of atoms)) | 20.28 | ±0.13 | supercell, mesh and strain; the expansion's bar |
| Vibrational entropy (J/(K mol of atoms)) | 24.39 | ±0.01 | supercell, mesh and strain |
| Static bulk modulus (GPa) | 12.9 | ±0.1 | supercell, mesh and strain |
| Bulk modulus, quasi-harmonic over volume (GPa) | 8.6 | not calculated | nothing |
| Cp (J/(g K)) | 0.638 | ±0.004 | supercell, mesh and strain; the expansion's bar |
| Debye temperature of the hot limit, from the mean square frequency (K) | 711 | not calculated | nothing |

The linear expansion of S8 at 300 K, to first order and in 10⁻⁶/K, is:

| Run | Along a | Along b | Along c | Least principal value | Middle | Greatest |
| --- | --- | --- | --- | --- | --- | --- |
| Main | 12.0 | 55.4 | 31.4 | −8.0 | 23.5 | 67.5 |
| Repeated with other settings | 11.9 | 55.8 | 30.7 | −9.9 | 24.3 | 68.0 |

As a test, six supercells were drawn from the harmonic phonons' own distribution of displacements, with zero-point motion. This is the rms force that the harmonic constants miss in them, as a share of the whole, at the first of 100, 300 and 600 K where it passes 40%. The test's supercell is smaller than the phonons', and has harmonic constants of its own. A large share need not shift an element's mean frequency much.

| T (K) | All atoms of S8 | F | V | Sb | Ce |
| --- | --- | --- | --- | --- | --- |
| 600 | 47% | 49% | 43% | 44% | 47% |

No bar covers anharmonicity beyond the quasi-harmonic level or the functional's error. The potential has no spins, so magnetic order, its heat capacity and its coupling to the lattice are left out. In S8 47% of the rms force at 600 K isn't harmonic, so its values at that temperature and above are rough. No separate long-range electric term is added to the phonons, so the splitting of longitudinal from transverse optical modes is missing at Γ and rough near it. Values above room temperature assume that the phase survives.

Relaxed in the learned potential, S8 has the same structure as S11, with no atom over 0.01 Å from its counterpart. So these values are that one structure's, and can't tell those polymorphs apart.

The route over volume fits a parabola to the phonons' free energy and entropy. On the same volumes, other polynomials give:

| T (K) | Fit | Volume expansion (10⁻⁶/K) | Bulk modulus (GPa) |
| --- | --- | --- | --- |
| 400 | Parabola, as above | 108.9 | 7.8 |
| 400 | Cubic | 95.1 | 9.4 |
| 400 | Quartic | 101.5 | 9.3 |

So these quasi-harmonic values hang on the fit's order, which no bar covers. The higher orders also follow the noise more, so they don't replace the parabola's.

## Thermal conductivity of the lattice of polymorph S8

The phonons here are calculated in the learned interatomic potential that was used for the structure search.

Phonons carry heat in two ways. Each mode travels as a particle until it is scattered, which gives κ = Σ c·v·v·τ/V from its heat capacity c, group velocity v and lifetime τ. Where branches lie closer together than their widths, heat also passes between them like a wave. That second part, the coherence, comes from the terms of the Green–Kubo formula that join two different branches at one wave vector, each weighted by a Lorentzian of their difference in frequency with the sum of their widths. It is negligible in simple crystals, but its share grows with temperature, and it can dominate in large or soft cells. Both need the modes' widths, and so the cubic part of the energy.

### Polymorph S8

The structure (50 atoms in the primitive cell) is at rest in the potential, and its harmonic constants come from a supercell of 3000 atoms.

#### How anharmonic it is

Six supercells were drawn at each temperature from the harmonic phonons' own distribution of displacements, with zero-point motion and without modes under 0.3 THz. The measure is the rms of the force that the harmonic constants miss, over the rms of the whole force. The test's supercell is smaller than the phonons', and has harmonic constants of its own. Perturbation theory is taken here to be rough where that passes 0.4.

| T (K) | All atoms | F | V | Sb | Ce |
| --- | --- | --- | --- | --- | --- |
| 100 | 0.215 | 0.211 | 0.221 | 0.210 | 0.226 |
| 300 | 0.323 | 0.340 | 0.323 | 0.257 | 0.303 |
| 600 | 0.470 | 0.492 | 0.434 | 0.437 | 0.469 |

#### Third-order force constants

Each atom of the primitive cell was moved by ±0.03 Å along each axis, together with each atom within 5.14 Å of it, in a supercell of 150 atoms. That took 71,640 supercells. From the force F on a third atom, Φ = −[F(+,+) − F(+,−) − F(−,+) + F(−,−)]/(4h²), where h is the step. The constants were kept for the 38,828 ordered sets of three atoms, the first in the primitive cell, that all lie within that range of one another. They should not depend on the order of the three, and averaging over the orders changed them by 0.32%. They should also sum to zero over any one atom, since moving the whole crystal costs nothing. The cut-off breaks that rule slightly, and restoring it changed them by 1.36%.

#### Widths

A mode decays into two others, or merges with one, at a rate given by the golden rule, and its width is that rate over 2π. The sum runs over a mesh of 84 wave vectors, of which 43 are distinct, with tetrahedra for the conservation of energy. Natural isotopes add a width that doesn't depend on temperature. Widths here are full widths in THz, and a lifetime is τ = 1/(2π × width). These are the optical modes at Γ. The rule fails for a mode that is wider than its frequency, and overstates the isotopes' width in a flat branch. No separate long-range electric term is added to the phonons, so the splitting of longitudinal from transverse optical modes is missing at Γ and rough near it.

| Mode | THz | Width at 100 K | 300 K | 600 K | From isotopes | Lifetime at 300 K (ps) |
| --- | --- | --- | --- | --- | --- | --- |
| 4 | 0.77 | 0.0185 | 0.0616 | 0.1248 | 0.0000 | 2.58 |
| 5 | 1.06 | 0.0209 | 0.0713 | 0.1448 | 0.0000 | 2.23 |
| 6 | 1.31 | 0.0220 | 0.0766 | 0.1561 | 0.0000 | 2.08 |
| 7 | 1.34 | 0.0171 | 0.0599 | 0.1222 | 0.0000 | 2.65 |
| 8 | 1.64 | 0.0316 | 0.1101 | 0.2248 | 0.0000 | 1.44 |
| 9 | 1.78 | 0.0241 | 0.0865 | 0.1774 | 0.0000 | 1.84 |
| 10 | 1.84 | 0.0242 | 0.0884 | 0.1817 | 0.0000 | 1.80 |
| 11 | 1.96 | 0.0212 | 0.0757 | 0.1549 | 0.0000 | 2.10 |
| 12 | 1.98 | 0.0260 | 0.0944 | 0.1934 | 0.0000 | 1.69 |
| 13 | 2.04 | 0.0333 | 0.1167 | 0.2381 | 0.0000 | 1.36 |
| 14 | 2.19 | 0.0265 | 0.0947 | 0.1937 | 0.0000 | 1.68 |
| 15 | 2.26 | 0.0309 | 0.1117 | 0.2288 | 0.0000 | 1.43 |
| 16 | 2.35 | 0.0310 | 0.1113 | 0.2283 | 0.0000 | 1.43 |
| 17 | 2.46 | 0.0317 | 0.1118 | 0.2287 | 0.0000 | 1.42 |
| 18 | 2.50 | 0.0310 | 0.1112 | 0.2280 | 0.0000 | 1.43 |
| 19 | 2.65 | 0.0373 | 0.1365 | 0.2809 | 0.0000 | 1.17 |
| 20 | 2.72 | 0.0319 | 0.1162 | 0.2385 | 0.0000 | 1.37 |
| 21 | 2.79 | 0.0391 | 0.1378 | 0.2825 | 0.0000 | 1.15 |
| 22 | 2.89 | 0.0431 | 0.1526 | 0.3125 | 0.0000 | 1.04 |
| 23 | 2.92 | 0.0519 | 0.1818 | 0.3722 | 0.0000 | 0.875 |
| 24 | 2.98 | 0.0425 | 0.1486 | 0.3043 | 0.0000 | 1.07 |
| 25 | 3.04 | 0.0448 | 0.1639 | 0.3378 | 0.0000 | 0.971 |
| 26 | 3.21 | 0.0478 | 0.1680 | 0.3443 | 0.0000 | 0.947 |
| 27 | 3.27 | 0.0431 | 0.1544 | 0.3173 | 0.0000 | 1.03 |
| 28 | 3.28 | 0.0477 | 0.1725 | 0.3545 | 0.0000 | 0.922 |
| 29 | 3.42 | 0.0366 | 0.1404 | 0.2921 | 0.0000 | 1.13 |
| 30 | 3.45 | 0.0459 | 0.1674 | 0.3465 | 0.0000 | 0.951 |
| 31 | 3.63 | 0.0626 | 0.2229 | 0.4608 | 0.0001 | 0.714 |
| 32 | 3.68 | 0.0581 | 0.2016 | 0.4147 | 0.0000 | 0.789 |
| 33 | 3.73 | 0.0566 | 0.1997 | 0.4093 | 0.0000 | 0.797 |
| 34 | 3.82 | 0.0564 | 0.1983 | 0.4084 | 0.0001 | 0.802 |
| 35 | 3.87 | 0.0607 | 0.2173 | 0.4474 | 0.0000 | 0.732 |
| 36 | 3.98 | 0.0624 | 0.2184 | 0.4493 | 0.0000 | 0.729 |
| 37 | 4.07 | 0.0587 | 0.2088 | 0.4289 | 0.0001 | 0.762 |
| 38 | 4.18 | 0.0541 | 0.1911 | 0.3931 | 0.0000 | 0.833 |
| 39 | 4.24 | 0.0646 | 0.2287 | 0.4708 | 0.0000 | 0.696 |
| 40 | 4.33 | 0.0510 | 0.1862 | 0.3846 | 0.0000 | 0.854 |
| 41 | 4.58 | 0.0617 | 0.2206 | 0.4563 | 0.0000 | 0.721 |
| 42 | 4.64 | 0.0828 | 0.2807 | 0.5752 | 0.0000 | 0.567 |
| 43 | 4.71 | 0.0696 | 0.2445 | 0.5027 | 0.0000 | 0.651 |
| 44 | 4.76 | 0.0814 | 0.2698 | 0.5516 | 0.0000 | 0.590 |
| 45 | 4.87 | 0.0826 | 0.2691 | 0.5485 | 0.0001 | 0.591 |
| 46 | 4.94 | 0.0756 | 0.2473 | 0.5044 | 0.0001 | 0.643 |
| 47 | 5.01 | 0.0598 | 0.2018 | 0.4131 | 0.0001 | 0.789 |
| 48 | 5.13 | 0.0762 | 0.2607 | 0.5348 | 0.0000 | 0.610 |
| 49 | 5.13 | 0.0829 | 0.2780 | 0.5681 | 0.0000 | 0.572 |
| 50 | 5.28 | 0.0706 | 0.2417 | 0.4959 | 0.0000 | 0.659 |
| 51 | 5.43 | 0.0878 | 0.2875 | 0.5866 | 0.0000 | 0.554 |
| 52 | 5.48 | 0.0781 | 0.2613 | 0.5349 | 0.0000 | 0.609 |
| 53 | 5.53 | 0.0803 | 0.2668 | 0.5457 | 0.0000 | 0.597 |
| 54 | 5.83 | 0.0835 | 0.2779 | 0.5688 | 0.0000 | 0.573 |
| 55 | 5.95 | 0.0758 | 0.2687 | 0.5566 | 0.0000 | 0.592 |
| 56 | 5.96 | 0.0739 | 0.2518 | 0.5195 | 0.0000 | 0.632 |
| 57 | 6.01 | 0.0667 | 0.2170 | 0.4435 | 0.0000 | 0.733 |
| 58 | 6.12 | 0.0807 | 0.2694 | 0.5540 | 0.0000 | 0.591 |
| 59 | 6.13 | 0.0698 | 0.2209 | 0.4499 | 0.0000 | 0.720 |
| 60 | 6.26 | 0.0833 | 0.2653 | 0.5419 | 0.0000 | 0.600 |
| 61 | 6.30 | 0.0795 | 0.2410 | 0.4876 | 0.0000 | 0.660 |
| 62 | 6.43 | 0.0700 | 0.2221 | 0.4528 | 0.0000 | 0.717 |
| 63 | 6.60 | 0.0617 | 0.2085 | 0.4296 | 0.0000 | 0.763 |
| 64 | 6.69 | 0.0890 | 0.2721 | 0.5513 | 0.0000 | 0.585 |
| 65 | 6.80 | 0.1003 | 0.3125 | 0.6342 | 0.0000 | 0.509 |
| 66 | 6.95 | 0.0841 | 0.2676 | 0.5450 | 0.0000 | 0.595 |
| 67 | 7.02 | 0.1001 | 0.3105 | 0.6327 | 0.0000 | 0.513 |
| 68 | 7.22 | 0.1028 | 0.3259 | 0.6671 | 0.0000 | 0.488 |
| 69 | 7.34 | 0.0927 | 0.2967 | 0.6066 | 0.0000 | 0.536 |
| 70 | 7.39 | 0.1026 | 0.3122 | 0.6340 | 0.0000 | 0.510 |
| 71 | 7.49 | 0.0762 | 0.2575 | 0.5341 | 0.0000 | 0.618 |
| 72 | 7.61 | 0.0814 | 0.2540 | 0.5201 | 0.0001 | 0.626 |
| 73 | 7.83 | 0.0948 | 0.2692 | 0.5406 | 0.0000 | 0.591 |
| 74 | 7.96 | 0.0693 | 0.1981 | 0.3980 | 0.0001 | 0.803 |
| 75 | 7.99 | 0.0858 | 0.2493 | 0.5037 | 0.0000 | 0.638 |
| 76 | 8.04 | 0.0735 | 0.2087 | 0.4201 | 0.0001 | 0.762 |
| 77 | 8.06 | 0.0784 | 0.2246 | 0.4521 | 0.0000 | 0.708 |
| 78 | 8.13 | 0.0756 | 0.2113 | 0.4244 | 0.0002 | 0.752 |
| 79 | 8.20 | 0.0800 | 0.2317 | 0.4677 | 0.0003 | 0.686 |
| 80 | 8.34 | 0.0884 | 0.2430 | 0.4854 | 0.0001 | 0.655 |
| 81 | 8.41 | 0.0725 | 0.1987 | 0.3963 | 0.0003 | 0.800 |
| 82 | 8.49 | 0.0931 | 0.2631 | 0.5294 | 0.0000 | 0.605 |
| 83 | 8.56 | 0.0726 | 0.2148 | 0.4380 | 0.0000 | 0.741 |
| 84 | 8.69 | 0.0854 | 0.2389 | 0.4801 | 0.0001 | 0.666 |
| 85 | 8.79 | 0.0677 | 0.1973 | 0.4006 | 0.0001 | 0.806 |
| 86 | 8.85 | 0.1047 | 0.2902 | 0.5816 | 0.0000 | 0.548 |
| 87 | 8.92 | 0.0950 | 0.2749 | 0.5664 | 0.0000 | 0.579 |
| 88 | 8.97 | 0.0833 | 0.2424 | 0.4906 | 0.0000 | 0.656 |
| 89 | 9.09 | 0.0946 | 0.2764 | 0.5593 | 0.0000 | 0.576 |
| 90 | 9.20 | 0.1015 | 0.3058 | 0.6207 | 0.0000 | 0.520 |
| 91 | 9.25 | 0.0885 | 0.2544 | 0.5147 | 0.0001 | 0.625 |
| 92 | 9.33 | 0.0955 | 0.2750 | 0.5566 | 0.0000 | 0.579 |
| 93 | 9.37 | 0.0856 | 0.2328 | 0.4680 | 0.0000 | 0.684 |
| 94 | 9.42 | 0.0950 | 0.2602 | 0.5232 | 0.0000 | 0.612 |
| 95 | 9.69 | 0.0881 | 0.2500 | 0.5062 | 0.0000 | 0.637 |
| 96 | 9.72 | 0.0965 | 0.2642 | 0.5312 | 0.0000 | 0.602 |
| 97 | 9.85 | 0.1042 | 0.2807 | 0.5643 | 0.0001 | 0.567 |
| 98 | 9.96 | 0.1006 | 0.2689 | 0.5389 | 0.0003 | 0.591 |
| 99 | 10.11 | 0.0980 | 0.2660 | 0.5346 | 0.0000 | 0.598 |
| 100 | 10.21 | 0.1166 | 0.3067 | 0.6112 | 0.0000 | 0.519 |
| 101 | 10.48 | 0.1306 | 0.3840 | 0.7842 | 0.0000 | 0.414 |
| 102 | 10.55 | 0.1293 | 0.3443 | 0.6894 | 0.0000 | 0.462 |
| 103 | 10.60 | 0.1190 | 0.2926 | 0.5761 | 0.0000 | 0.544 |
| 104 | 10.76 | 0.1745 | 0.4502 | 0.8963 | 0.0001 | 0.353 |
| 105 | 10.81 | 0.1849 | 0.4847 | 0.9671 | 0.0000 | 0.328 |
| 106 | 10.91 | 0.1487 | 0.3836 | 0.7637 | 0.0000 | 0.415 |
| 107 | 10.99 | 0.1697 | 0.4950 | 1.0035 | 0.0000 | 0.322 |
| 108 | 11.32 | 0.1531 | 0.4132 | 0.8312 | 0.0001 | 0.385 |
| 109 | 11.45 | 0.1719 | 0.4898 | 0.9909 | 0.0000 | 0.325 |
| 110 | 11.86 | 0.1925 | 0.5482 | 1.1134 | 0.0000 | 0.290 |
| 111 | 12.99 | 0.3233 | 0.8440 | 1.7123 | 0.0000 | 0.189 |
| 112 | 13.29 | 0.2477 | 0.6075 | 1.1990 | 0.0000 | 0.262 |
| 113 | 14.62 | 0.1799 | 0.4642 | 0.9349 | 0.0000 | 0.343 |
| 114 | 14.83 | 0.2777 | 0.6328 | 1.2313 | 0.0000 | 0.252 |
| 115 | 14.88 | 0.2653 | 0.5820 | 1.1282 | 0.0000 | 0.273 |
| 116 | 14.99 | 0.2158 | 0.4762 | 0.9211 | 0.0000 | 0.334 |
| 117 | 15.06 | 0.2572 | 0.5612 | 1.0877 | 0.0000 | 0.284 |
| 118 | 15.11 | 0.1800 | 0.4080 | 0.7940 | 0.0000 | 0.390 |
| 119 | 15.35 | 0.1925 | 0.4461 | 0.8749 | 0.0000 | 0.357 |
| 120 | 15.73 | 0.0661 | 0.1780 | 0.3580 | 0.0001 | 0.894 |
| 121 | 15.77 | 0.1664 | 0.3697 | 0.7187 | 0.0000 | 0.431 |
| 122 | 15.80 | 0.1808 | 0.4167 | 0.8141 | 0.0001 | 0.382 |
| 123 | 16.03 | 0.1905 | 0.4198 | 0.8145 | 0.0000 | 0.379 |
| 124 | 16.09 | 0.0729 | 0.2136 | 0.4351 | 0.0000 | 0.745 |
| 125 | 16.25 | 0.1602 | 0.3653 | 0.7123 | 0.0000 | 0.436 |
| 126 | 17.13 | 0.2144 | 0.4566 | 0.8766 | 0.0000 | 0.349 |
| 127 | 17.50 | 0.1548 | 0.3426 | 0.6621 | 0.0000 | 0.465 |
| 128 | 17.95 | 0.1723 | 0.3616 | 0.6891 | 0.0000 | 0.440 |
| 129 | 18.20 | 0.1654 | 0.3360 | 0.6337 | 0.0000 | 0.474 |
| 130 | 18.46 | 0.1979 | 0.3956 | 0.7411 | 0.0002 | 0.402 |
| 131 | 18.91 | 0.2922 | 0.5567 | 1.0328 | 0.0000 | 0.286 |
| 132 | 19.24 | 0.2841 | 0.5236 | 0.9654 | 0.0000 | 0.304 |
| 133 | 19.73 | 0.1773 | 0.3382 | 0.6283 | 0.0000 | 0.471 |
| 134 | 19.82 | 0.1655 | 0.3208 | 0.5988 | 0.0000 | 0.496 |
| 135 | 20.87 | 0.1076 | 0.1979 | 0.3642 | 0.0000 | 0.804 |
| 136 | 21.10 | 0.0650 | 0.1190 | 0.2181 | 0.0016 | 1.32 |
| 137 | 21.24 | 0.0670 | 0.1194 | 0.2177 | 0.0040 | 1.29 |
| 138 | 21.28 | 0.0379 | 0.0697 | 0.1279 | 0.0019 | 2.22 |
| 139 | 21.32 | 0.1064 | 0.1866 | 0.3385 | 0.0015 | 0.846 |
| 140 | 21.36 | 0.1335 | 0.2359 | 0.4294 | 0.0001 | 0.674 |
| 141 | 21.54 | 0.0378 | 0.0711 | 0.1314 | 0.0002 | 2.23 |
| 142 | 21.68 | 0.1856 | 0.3300 | 0.6021 | 0.0023 | 0.479 |
| 143 | 21.84 | 0.1748 | 0.3300 | 0.6112 | 0.0000 | 0.482 |
| 144 | 22.56 | 0.1449 | 0.2745 | 0.5065 | 0.0000 | 0.580 |
| 145 | 23.15 | 0.1128 | 0.2306 | 0.4303 | 0.0000 | 0.690 |
| 146 | 23.59 | 0.0994 | 0.1952 | 0.3610 | 0.0004 | 0.814 |
| 147 | 24.09 | 0.0681 | 0.1195 | 0.2150 | 0.0001 | 1.33 |
| 148 | 24.64 | 0.0695 | 0.1168 | 0.2073 | 0.0001 | 1.36 |
| 149 | 24.95 | 0.0688 | 0.1139 | 0.2010 | 0.0001 | 1.40 |
| 150 | 25.29 | 0.0623 | 0.1016 | 0.1784 | 0.0001 | 1.57 |

Over the whole mesh at 300 K, with the branches numbered by frequency and the means weighted by heat capacity:

| Branch | Mean THz | Heat capacity (kJ/(m³ K)) | Mean speed (km/s) | Mean width (THz) | Particle conductivity (mW/(m K)) |
| --- | --- | --- | --- | --- | --- |
| 1 | 0.82 | 18.8 | 1.187 | 0.0371 | 66.0 |
| 2 | 1.00 | 18.8 | 1.160 | 0.0486 | 56.5 |
| 3 | 1.12 | 18.8 | 1.052 | 0.0473 | 39.3 |
| 4 | 1.24 | 19.0 | 0.918 | 0.0516 | 26.6 |
| 5 | 1.38 | 19.0 | 0.690 | 0.0636 | 11.6 |
| 6 | 1.47 | 19.0 | 0.561 | 0.0703 | 6.1 |
| 7 | 1.58 | 19.0 | 0.496 | 0.0707 | 4.5 |
| 8 | 1.69 | 18.9 | 0.506 | 0.0782 | 5.0 |
| 9 | 1.78 | 18.9 | 0.417 | 0.0843 | 2.8 |
| 10 | 1.90 | 18.9 | 0.374 | 0.0882 | 2.1 |
| 11 | 1.99 | 18.9 | 0.413 | 0.0930 | 2.4 |
| 12 | 2.08 | 18.9 | 0.437 | 0.0997 | 2.3 |
| 13 | 2.17 | 18.9 | 0.406 | 0.1009 | 2.0 |
| 14 | 2.26 | 18.9 | 0.428 | 0.1036 | 2.2 |
| 15 | 2.34 | 18.8 | 0.342 | 0.1168 | 1.3 |
| 16 | 2.45 | 18.8 | 0.365 | 0.1216 | 1.5 |
| 17 | 2.52 | 18.8 | 0.354 | 0.1227 | 1.4 |
| 18 | 2.60 | 18.8 | 0.348 | 0.1308 | 1.1 |
| 19 | 2.67 | 18.8 | 0.358 | 0.1332 | 1.1 |
| 20 | 2.75 | 18.8 | 0.490 | 0.1353 | 2.1 |
| 21 | 2.85 | 18.7 | 0.376 | 0.1434 | 1.3 |
| 22 | 2.94 | 18.7 | 0.301 | 0.1466 | 0.8 |
| 23 | 3.01 | 18.7 | 0.380 | 0.1563 | 1.2 |
| 24 | 3.09 | 18.7 | 0.360 | 0.1628 | 1.0 |
| 25 | 3.17 | 18.7 | 0.273 | 0.1626 | 0.6 |
| 26 | 3.25 | 18.6 | 0.293 | 0.1526 | 0.7 |
| 27 | 3.32 | 18.6 | 0.320 | 0.1607 | 0.8 |
| 28 | 3.39 | 18.6 | 0.305 | 0.1720 | 0.7 |
| 29 | 3.48 | 18.6 | 0.288 | 0.1780 | 0.6 |
| 30 | 3.56 | 18.6 | 0.277 | 0.1776 | 0.5 |
| 31 | 3.64 | 18.5 | 0.239 | 0.1788 | 0.4 |
| 32 | 3.72 | 18.5 | 0.253 | 0.1920 | 0.4 |
| 33 | 3.79 | 18.5 | 0.242 | 0.1916 | 0.4 |
| 34 | 3.88 | 18.5 | 0.321 | 0.2011 | 0.6 |
| 35 | 3.98 | 18.4 | 0.277 | 0.2084 | 0.4 |
| 36 | 4.05 | 18.4 | 0.323 | 0.2122 | 0.6 |
| 37 | 4.14 | 18.4 | 0.308 | 0.2117 | 0.5 |
| 38 | 4.23 | 18.4 | 0.270 | 0.2139 | 0.4 |
| 39 | 4.34 | 18.3 | 0.244 | 0.2074 | 0.3 |
| 40 | 4.42 | 18.3 | 0.265 | 0.2132 | 0.4 |
| 41 | 4.53 | 18.2 | 0.244 | 0.2315 | 0.3 |
| 42 | 4.63 | 18.2 | 0.268 | 0.2359 | 0.3 |
| 43 | 4.71 | 18.2 | 0.247 | 0.2324 | 0.3 |
| 44 | 4.80 | 18.2 | 0.221 | 0.2330 | 0.2 |
| 45 | 4.88 | 18.1 | 0.280 | 0.2375 | 0.4 |
| 46 | 4.96 | 18.1 | 0.222 | 0.2212 | 0.3 |
| 47 | 5.03 | 18.1 | 0.246 | 0.2345 | 0.3 |
| 48 | 5.12 | 18.0 | 0.212 | 0.2538 | 0.2 |
| 49 | 5.22 | 18.0 | 0.236 | 0.2681 | 0.3 |
| 50 | 5.32 | 18.0 | 0.158 | 0.2442 | 0.1 |
| 51 | 5.38 | 17.9 | 0.204 | 0.2420 | 0.2 |
| 52 | 5.46 | 17.9 | 0.129 | 0.2518 | 0.1 |
| 53 | 5.63 | 17.8 | 0.327 | 0.2580 | 0.5 |
| 54 | 5.78 | 17.8 | 0.266 | 0.2765 | 0.3 |
| 55 | 5.90 | 17.7 | 0.210 | 0.2551 | 0.2 |
| 56 | 5.99 | 17.7 | 0.201 | 0.2427 | 0.2 |
| 57 | 6.05 | 17.6 | 0.183 | 0.2438 | 0.2 |
| 58 | 6.11 | 17.6 | 0.170 | 0.2387 | 0.1 |
| 59 | 6.18 | 17.6 | 0.157 | 0.2418 | 0.1 |
| 60 | 6.26 | 17.5 | 0.183 | 0.2397 | 0.2 |
| 61 | 6.37 | 17.5 | 0.177 | 0.2311 | 0.2 |
| 62 | 6.48 | 17.4 | 0.201 | 0.2473 | 0.2 |
| 63 | 6.60 | 17.4 | 0.180 | 0.2601 | 0.1 |
| 64 | 6.70 | 17.3 | 0.192 | 0.2770 | 0.1 |
| 65 | 6.79 | 17.3 | 0.160 | 0.2676 | 0.1 |
| 66 | 6.88 | 17.2 | 0.197 | 0.2563 | 0.2 |
| 67 | 7.03 | 17.2 | 0.171 | 0.3018 | 0.1 |
| 68 | 7.12 | 17.1 | 0.311 | 0.2759 | 0.4 |
| 69 | 7.27 | 17.1 | 0.213 | 0.3027 | 0.2 |
| 70 | 7.36 | 17.0 | 0.243 | 0.2990 | 0.2 |
| 71 | 7.49 | 16.9 | 0.303 | 0.2486 | 0.4 |
| 72 | 7.62 | 16.9 | 0.558 | 0.2432 | 1.5 |
| 73 | 7.73 | 16.8 | 0.348 | 0.2692 | 0.5 |
| 74 | 7.81 | 16.8 | 0.375 | 0.2374 | 0.6 |
| 75 | 7.89 | 16.7 | 0.264 | 0.2147 | 0.4 |
| 76 | 7.96 | 16.7 | 0.232 | 0.2219 | 0.3 |
| 77 | 8.03 | 16.6 | 0.290 | 0.2304 | 0.4 |
| 78 | 8.11 | 16.6 | 0.260 | 0.2269 | 0.3 |
| 79 | 8.19 | 16.6 | 0.236 | 0.2355 | 0.3 |
| 80 | 8.28 | 16.5 | 0.338 | 0.2287 | 0.6 |
| 81 | 8.35 | 16.5 | 0.244 | 0.2103 | 0.3 |
| 82 | 8.47 | 16.4 | 0.197 | 0.2432 | 0.2 |
| 83 | 8.56 | 16.3 | 0.415 | 0.2341 | 0.7 |
| 84 | 8.65 | 16.3 | 0.213 | 0.2453 | 0.2 |
| 85 | 8.72 | 16.2 | 0.213 | 0.2430 | 0.2 |
| 86 | 8.79 | 16.2 | 0.204 | 0.2476 | 0.2 |
| 87 | 8.85 | 16.2 | 0.299 | 0.2537 | 0.4 |
| 88 | 8.93 | 16.1 | 0.275 | 0.2734 | 0.3 |
| 89 | 9.02 | 16.1 | 0.264 | 0.2806 | 0.3 |
| 90 | 9.11 | 16.0 | 0.201 | 0.2618 | 0.2 |
| 91 | 9.19 | 16.0 | 0.330 | 0.2792 | 0.4 |
| 92 | 9.27 | 15.9 | 0.283 | 0.2910 | 0.3 |
| 93 | 9.35 | 15.9 | 0.233 | 0.2732 | 0.2 |
| 94 | 9.42 | 15.8 | 0.255 | 0.2635 | 0.2 |
| 95 | 9.57 | 15.7 | 0.206 | 0.2838 | 0.2 |
| 96 | 9.63 | 15.7 | 0.254 | 0.2848 | 0.3 |
| 97 | 9.83 | 15.6 | 0.111 | 0.2551 | 0.0 |
| 98 | 9.96 | 15.5 | 0.110 | 0.2892 | 0.0 |
| 99 | 10.02 | 15.5 | 0.083 | 0.2445 | 0.0 |
| 100 | 10.17 | 15.4 | 0.107 | 0.3169 | 0.0 |
| 101 | 10.43 | 15.2 | 0.139 | 0.3209 | 0.1 |
| 102 | 10.56 | 15.1 | 0.093 | 0.3231 | 0.0 |
| 103 | 10.64 | 15.1 | 0.129 | 0.3133 | 0.1 |
| 104 | 10.74 | 15.0 | 0.152 | 0.3828 | 0.1 |
| 105 | 10.94 | 14.9 | 0.205 | 0.4418 | 0.1 |
| 106 | 11.24 | 14.7 | 0.668 | 0.4866 | 1.0 |
| 107 | 11.37 | 14.6 | 0.611 | 0.4952 | 1.0 |
| 108 | 11.50 | 14.5 | 0.355 | 0.4781 | 0.3 |
| 109 | 11.60 | 14.4 | 0.335 | 0.4915 | 0.2 |
| 110 | 11.82 | 14.3 | 0.169 | 0.5650 | 0.0 |
| 111 | 13.06 | 13.4 | 0.103 | 0.8491 | 0.0 |
| 112 | 13.31 | 13.2 | 0.039 | 0.6082 | 0.0 |
| 113 | 14.73 | 12.2 | 0.373 | 0.4400 | 0.3 |
| 114 | 14.87 | 12.1 | 0.260 | 0.5225 | 0.1 |
| 115 | 14.97 | 12.1 | 0.309 | 0.5370 | 0.2 |
| 116 | 15.07 | 12.0 | 0.267 | 0.5189 | 0.1 |
| 117 | 15.17 | 11.9 | 0.321 | 0.4796 | 0.2 |
| 118 | 15.25 | 11.9 | 0.297 | 0.4744 | 0.2 |
| 119 | 15.54 | 11.7 | 0.678 | 0.4100 | 0.9 |
| 120 | 15.70 | 11.6 | 0.270 | 0.3460 | 0.2 |
| 121 | 15.87 | 11.4 | 0.406 | 0.3305 | 0.4 |
| 122 | 16.02 | 11.3 | 0.477 | 0.3067 | 0.7 |
| 123 | 16.19 | 11.2 | 0.631 | 0.3253 | 1.0 |
| 124 | 16.37 | 11.1 | 0.641 | 0.3027 | 0.9 |
| 125 | 16.92 | 10.7 | 1.343 | 0.4050 | 4.2 |
| 126 | 17.25 | 10.5 | 0.692 | 0.3977 | 1.1 |
| 127 | 17.75 | 10.1 | 0.588 | 0.3456 | 0.7 |
| 128 | 18.06 | 9.9 | 0.656 | 0.3604 | 0.8 |
| 129 | 18.36 | 9.7 | 0.456 | 0.3659 | 0.4 |
| 130 | 18.56 | 9.6 | 0.503 | 0.3948 | 0.4 |
| 131 | 18.89 | 9.4 | 0.364 | 0.5074 | 0.2 |
| 132 | 19.18 | 9.2 | 0.413 | 0.5328 | 0.2 |
| 133 | 19.46 | 9.0 | 0.625 | 0.4130 | 0.8 |
| 134 | 19.60 | 8.9 | 0.473 | 0.3637 | 0.4 |
| 135 | 20.93 | 8.1 | 0.208 | 0.1444 | 0.2 |
| 136 | 21.06 | 8.0 | 0.252 | 0.1052 | 0.4 |
| 137 | 21.20 | 7.9 | 0.094 | 0.2841 | 0.0 |
| 138 | 21.29 | 7.8 | 0.076 | 0.1650 | 0.0 |
| 139 | 21.32 | 7.8 | 0.119 | 0.2007 | 0.1 |
| 140 | 21.45 | 7.8 | 0.178 | 0.1313 | 0.2 |
| 141 | 21.60 | 7.7 | 0.200 | 0.1195 | 0.2 |
| 142 | 21.69 | 7.6 | 0.213 | 0.1007 | 0.2 |
| 143 | 22.02 | 7.4 | 0.479 | 0.4660 | 0.2 |
| 144 | 22.41 | 7.2 | 0.378 | 0.2630 | 0.3 |
| 145 | 23.22 | 6.7 | 0.176 | 0.2292 | 0.1 |
| 146 | 23.62 | 6.5 | 0.257 | 0.1778 | 0.1 |
| 147 | 24.21 | 6.2 | 0.379 | 0.1349 | 0.4 |
| 148 | 24.49 | 6.1 | 0.406 | 0.1201 | 0.5 |
| 149 | 24.82 | 5.9 | 0.564 | 0.1406 | 0.8 |
| 150 | 25.24 | 5.7 | 0.870 | 0.1182 | 2.5 |

The heat capacity comes to 2.29 MJ/(m³ K), and the last column to 0.291 W/(m K). The mean mode moves at 0.33 km/s and has a width of 0.24 THz, against a mean spacing between branches of 25.77/150 = 0.17 THz. Weighted by the particle conductivity, the median speed is 1.34 km/s, the median lifetime 3.9 ps and the median mean free path 5.6 nm.

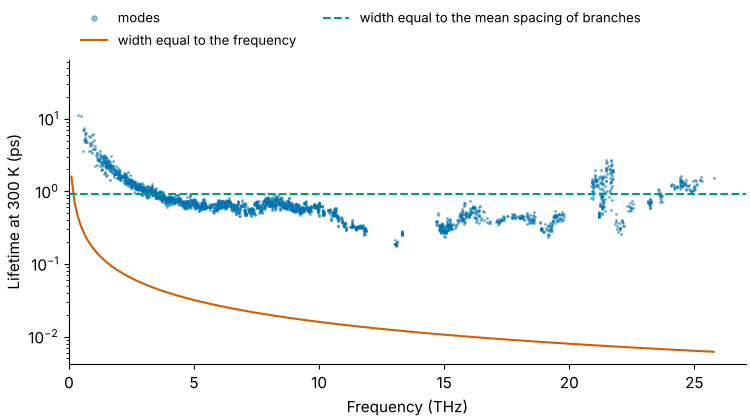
The lifetimes at 300 K of 2,500 modes of S8, picked at random from the mesh's distinct wave vectors. Modes below the dashed line overlap their neighbours, as do some above it where branches crowd. Below the solid line a mode would hardly oscillate, and none of those drawn lies there.

#### The conductivity

Conductivities are in W/(m K). x, y and z are the Cartesian axes in which the conventional cell's unit vectors are a = (1.000, 0.006, 0.003), b = (0.150, 0.989, 0.003), c = (0.124, 0.173, 0.977).

| T (K) | xx | yy | zz | yz | xz | xy | Mean as particles | Mean between branches | Mean in total | Width ÷ frequency, capped at 100%, mean by heat capacity |
| --- | --- | --- | --- | --- | --- | --- | --- | --- | --- | --- |
| 50 | 3.883 | 0.851 | 1.518 | −0.519 | −0.037 | 0.037 | 2.048 | 0.036 | 2.084 | 0.6% |
| 100 | 1.737 | 0.473 | 0.767 | −0.260 | −0.020 | 0.019 | 0.864 | 0.128 | 0.992 | 1.3% |
| 150 | 1.256 | 0.416 | 0.629 | −0.208 | −0.014 | 0.013 | 0.560 | 0.207 | 0.767 | 2.0% |
| 200 | 1.066 | 0.412 | 0.593 | −0.190 | −0.011 | 0.009 | 0.423 | 0.268 | 0.691 | 2.6% |
| 300 | 0.911 | 0.436 | 0.587 | −0.173 | −0.008 | 0.005 | 0.291 | 0.354 | 0.645 | 3.8% |
| 400 | 0.845 | 0.463 | 0.599 | −0.163 | −0.006 | 0.002 | 0.224 | 0.412 | 0.636 | 5.0% |
| 500 | 0.809 | 0.487 | 0.612 | −0.155 | −0.005 | 0.000 | 0.182 | 0.454 | 0.636 | 6.2% |
| 600 | 0.787 | 0.508 | 0.626 | −0.147 | −0.004 | −0.001 | 0.153 | 0.487 | 0.640 | 7.3% |
| 750 | 0.769 | 0.536 | 0.645 | −0.138 | −0.003 | −0.003 | 0.124 | 0.526 | 0.650 | 9.1% |
| 900 | 0.760 | 0.560 | 0.662 | −0.129 | −0.003 | −0.004 | 0.104 | 0.557 | 0.661 | 10.9% |

At 300 K the principal values are 0.323, 0.700 and 0.912, and the terms between branches give 55% of the mean. From 300 to 600 K the mean goes as T to the power −0.01, where particles with a classical heat capacity would give −1. The value at 50 K hangs on few modes, and is the least sure.

With the heat capacity C, the mean conductivity gives the diffusivity κ/C, which sets how fast a change of temperature spreads, and the effusivity √(κC), which sets how much heat a surface takes up.

| T (K) | κ (W/(m K)) | C (MJ/(m³ K)) | Diffusivity (mm²/s) | Effusivity (W √s/(m² K)) |
| --- | --- | --- | --- | --- |
| 100 | 0.992 | 1.16 | 0.858 | 1070 |
| 300 | 0.645 | 2.29 | 0.281 | 1220 |
| 600 | 0.640 | 2.68 | 0.239 | 1310 |

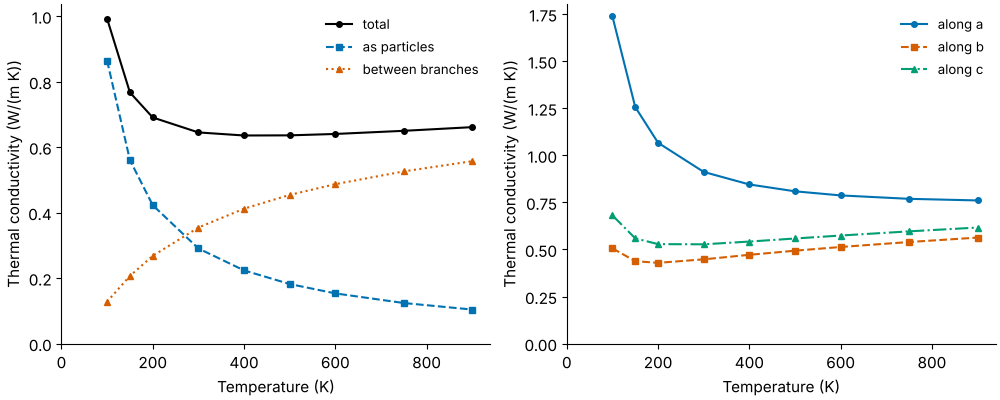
The lattice's thermal conductivity of S8, from the first run (on a mesh, with Lorentzian lines), as the mean over directions with its two parts (left), and in total along the conventional cell's axes (right).

#### Which phonons carry it

| Frequency (THz) | Particle conductivity at 300 K (mW/(m K)) |
| --- | --- |
| 0.00 to 1.29 | 189.4 |
| 1.29 to 2.58 | 44.3 |
| 2.58 to 3.87 | 13.8 |
| 3.87 to 5.16 | 5.4 |
| 5.16 to 6.44 | 2.6 |
| 6.44 to 7.73 | 3.7 |
| 7.73 to 9.02 | 5.8 |
| 9.02 to 10.31 | 2.2 |
| 10.31 to 11.60 | 2.6 |
| 11.60 to 12.89 | 0.2 |
| 12.89 to 14.18 | 0.0 |
| 14.18 to 15.47 | 1.3 |
| 15.47 to 16.75 | 6.5 |
| 16.75 to 18.04 | 3.9 |
| 18.04 to 19.33 | 1.6 |
| 19.33 to 20.62 | 1.0 |
| 20.62 to 21.91 | 1.3 |
| 21.91 to 23.20 | 0.5 |
| 23.20 to 24.49 | 0.7 |
| 24.49 to 25.78 | 3.7 |

| Mean free path up to (nm) | Share of the particle conductivity |
| --- | --- |
| 0.12 | 0.9% |
| 0.24 | 4.9% |
| 0.48 | 13.1% |
| 0.96 | 21.5% |
| 1.9 | 30.5% |
| 3.9 | 41.0% |
| 7.7 | 59.4% |
| 15 | 86.3% |

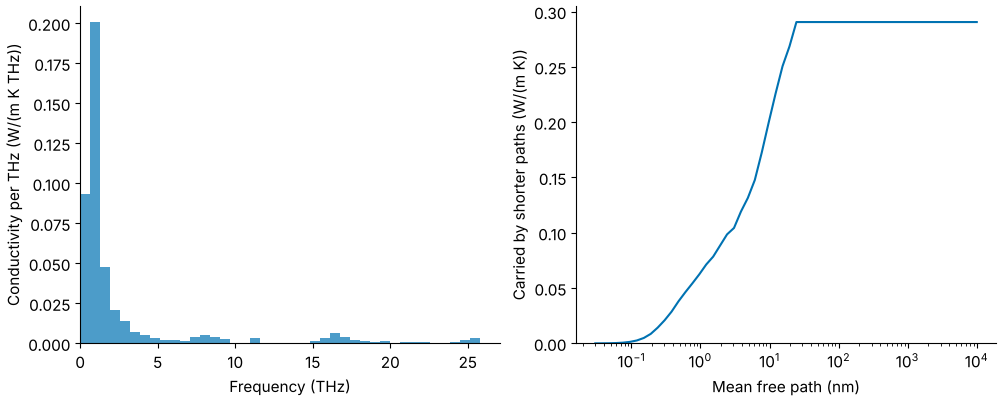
Which phonons of S8 carry the particle part of the conductivity at 300 K, by frequency (left) and accumulated over mean free path (right). Half of it comes from under 1.0 THz, and half from paths shorter than 5.6 nm.

Walls a distance L apart add a rate of about v/L to each mode. This is the mean conductivity with them, taking the terms between branches as unchanged, beside that of an isotopically pure crystal.

| T (K) | Large crystal | L = 10 nm | L = 30 nm | L = 100 nm | L = 1,000 nm | No isotopes |
| --- | --- | --- | --- | --- | --- | --- |
| 100 | 0.992 | 0.458 | 0.640 | 0.821 | 0.969 | 0.993 |
| 300 | 0.645 | 0.545 | 0.595 | 0.626 | 0.643 | 0.645 |
| 600 | 0.640 | 0.607 | 0.626 | 0.635 | 0.640 | 0.640 |

#### Convergence

At 300 K, as means over directions in W/(m K):

| Run | Wave vectors | Range of the constants (Å) | As particles | Between branches | Total |
| --- | --- | --- | --- | --- | --- |
| Main | 84 | 5.14 | 0.291 | 0.354 | 0.645 |
| Coarser mesh | 36 | 5.14 | 0.259 | 0.355 | 0.614 |
| Coarser mesh and shorter range | 36 | 4.21 | 0.278 | 0.353 | 0.632 |

The runs' differences give an error bar on the mean at 300 K. Where the finer mesh gives more, what a mesh misses is taken to go as its spacing.

| Source | Arithmetic | Change (W/(m K)) |
| --- | --- | --- |
| Mesh, carried on to an endless one | (0.645 − 0.614)/(∛(84/36) − 1) | 0.095 |
| Range of the constants | 0.632 − 0.614 | 0.018 |

The root of the sum of their squares is 0.097 W/(m K).

A finite mesh misses the longest sound waves, and relaxation times treat collisions that keep the crystal momentum as if they resisted the flow. Both tend to make the value too low, and leaving out four-phonon scattering and defects makes it too high.

### The polymorph's values

At 300 K the mean is 0.64 ± 0.10 W/(m K). That bar is the mean's alone, and covers the mesh and the range of the third-order constants, but those constants weren't tested against DFT for S8. It doesn't cover the harmonic supercell's size, four-phonon scattering, the shift of frequencies with temperature or defects, which may matter more.

At 300 K S8 conducts 0.911, 0.447 and 0.527 W/(m K) along its conventional axes a, b and c. Half of its particle part comes from mean free paths under 5.6 nm, and grains of 30 nm would bring the mean down to 0.595 W/(m K).

The formula for the coherence counts beating within one layer, chain or molecular unit as flow, even where no force joins that unit to the next. So it can overstate the conductivity across weak bonds, and with it the mean, which the bar doesn't cover. The potential has no spins, so magnetic order, its heat capacity and its coupling to the lattice are left out. In S8 47% of the rms force at 600 K isn't harmonic, so its values at that temperature and above are rough. No separate long-range electric term is added to the phonons, so the splitting of longitudinal from transverse optical modes is missing at Γ and rough near it. The values are for a perfect crystal, and assume that the phase survives at each temperature.

Relaxed in the learned potential, S8 has the same structure as S11, with no atom over 0.01 Å from its counterpart. So these values are that one structure's, and can't tell those polymorphs apart.

The Lorentzian lines in the terms between branches overstate the pairs of modes far apart in frequency. A rough test that took the modes as damped oscillators puts that at up to 5% of the mean at 300 K. But it grows on heating, so the rise with temperature may be false.

The mesh misses the longest sound waves, which its part of the bar doesn't cover. In other structures that left the conductivity too low as a rule, most of all when cold.

## Inelastic neutron scattering of polymorph S8

The phonons here are calculated in the learned interatomic potential that was used for the structure search.

A neutron that creates a phonon loses that phonon's energy, so the scattering at each momentum transfer Q maps the spectrum. For one mode of angular frequency ω and eigenvector e, the strength is |Σ b·exp(−Q·U·Q/2)·(Q·e)/√m|²·(n + 1)·ħ/(2ω). Σ runs over the primitive cell's N atoms, b is the natural element's coherent scattering length in pymatgen's table, U the atom's mean square displacement, m its mass and n the mode's occupation. The dynamical matrix is taken at Q with the atoms' positions in its phases, so e already holds the phase factor through which the atoms interfere. S(Q, E) is the sum of the strengths in an energy bin, averaged over the directions of Q, and divided by N and by the bin's width. Modes under 0.1 THz are left out.

### Polymorph S8

The phonons are the learned potential's, from a supercell of 3000 atoms. In each of 40 shells of Q, 0.25 1/Å thick, 100 vectors were drawn at random. The table gives S(Q, E) in thousandths of fm² per meV and atom, averaged over ranges of Q in 1/Å. Empty rows are skipped. Below the optical modes the scattering comes from few of the vectors, and is the least sure. Warming fills the low modes, but its thermal factor also weakens every one-phonon line, so the warm spectrum can lie under the cold one at high energies.

| Energy (meV) | 20 K, Q 0 to 2 | 20 K, Q 2 to 4 | 20 K, Q 4 to 6 | 20 K, Q 6 to 8 | 20 K, Q 8 to 10 | 300 K, Q 2 to 10 |
| --- | --- | --- | --- | --- | --- | --- |
| 0.0 to 2.6 | 1.3 | 23.9 | 43.1 | 104.0 | 133.3 | 292.6 |
| 2.6 to 5.3 | 2.1 | 34.4 | 91.7 | 154.3 | 202.1 | 288.4 |
| 5.3 to 7.9 | 3.3 | 57.7 | 135.3 | 225.1 | 289.6 | 278.5 |
| 7.9 to 10.6 | 2.6 | 48.7 | 119.2 | 190.5 | 257.5 | 187.6 |
| 10.6 to 13.2 | 2.4 | 45.0 | 107.8 | 171.2 | 235.8 | 145.5 |
| 13.2 to 15.8 | 2.4 | 37.5 | 92.3 | 148.1 | 203.8 | 109.3 |
| 15.8 to 18.5 | 1.9 | 26.3 | 65.0 | 105.2 | 141.3 | 67.9 |
| 18.5 to 21.1 | 2.3 | 24.8 | 59.0 | 100.1 | 137.5 | 58.4 |
| 21.1 to 23.8 | 1.9 | 18.8 | 44.8 | 78.7 | 105.0 | 42.0 |
| 23.8 to 26.4 | 2.4 | 20.4 | 50.2 | 86.1 | 119.4 | 43.5 |
| 26.4 to 29.0 | 2.1 | 15.0 | 36.7 | 61.6 | 89.3 | 30.4 |
| 29.0 to 31.7 | 2.0 | 12.7 | 31.1 | 54.0 | 76.6 | 25.1 |
| 31.7 to 34.3 | 3.0 | 15.2 | 37.9 | 66.4 | 92.8 | 27.6 |
| 34.3 to 37.0 | 3.0 | 13.3 | 33.7 | 61.0 | 84.9 | 24.9 |
| 37.0 to 39.6 | 3.3 | 11.2 | 29.0 | 53.0 | 75.6 | 23.0 |
| 39.6 to 42.2 | 2.2 | 7.0 | 19.0 | 34.1 | 49.7 | 14.9 |
| 42.2 to 44.9 | 1.7 | 6.1 | 16.3 | 30.7 | 42.1 | 13.0 |
| 44.9 to 47.5 | 0.8 | 3.7 | 9.6 | 17.8 | 25.6 | 7.8 |
| 47.5 to 50.1 | 0.6 | 3.3 | 8.5 | 14.5 | 20.8 | 6.8 |
| 52.8 to 55.4 | 0.3 | 2.6 | 6.3 | 11.4 | 16.0 | 5.2 |
| 58.1 to 60.7 | 0.0 | 0.1 | 0.4 | 0.8 | 1.1 | 0.3 |
| 60.7 to 63.3 | 0.6 | 6.0 | 15.9 | 26.9 | 40.6 | 12.5 |
| 63.3 to 66.0 | 0.4 | 3.3 | 8.9 | 15.3 | 22.9 | 6.7 |
| 66.0 to 68.6 | 0.3 | 3.0 | 7.5 | 13.1 | 18.7 | 5.4 |
| 68.6 to 71.3 | 0.1 | 0.9 | 2.3 | 4.3 | 6.3 | 1.8 |
| 71.3 to 73.9 | 0.2 | 1.6 | 4.3 | 7.1 | 10.5 | 3.1 |
| 73.9 to 76.5 | 0.4 | 2.0 | 5.0 | 9.2 | 12.9 | 3.8 |
| 76.5 to 79.2 | 0.5 | 1.7 | 4.6 | 8.2 | 12.4 | 3.5 |
| 79.2 to 81.8 | 0.6 | 2.1 | 5.0 | 9.4 | 13.9 | 3.9 |
| 81.8 to 84.5 | 0.0 | 0.1 | 0.3 | 0.4 | 0.5 | 0.2 |
| 84.5 to 87.1 | 0.2 | 1.3 | 3.3 | 5.3 | 8.6 | 1.9 |
| 87.1 to 89.7 | 1.0 | 4.6 | 11.6 | 20.9 | 30.0 | 6.7 |
| 89.7 to 92.4 | 0.2 | 1.1 | 2.8 | 4.8 | 6.5 | 1.6 |
| 92.4 to 95.0 | 0.1 | 0.4 | 1.2 | 2.3 | 3.3 | 0.7 |
| 95.0 to 97.7 | 0.2 | 0.9 | 2.3 | 4.1 | 5.5 | 1.5 |
| 97.7 to 100.3 | 0.1 | 0.6 | 1.5 | 2.6 | 4.0 | 0.9 |
| 100.3 to 102.9 | 0.2 | 1.0 | 2.5 | 4.5 | 5.9 | 1.5 |
| 102.9 to 105.6 | 0.1 | 0.6 | 1.5 | 2.6 | 3.8 | 0.8 |
| 105.6 to 108.2 | 0.0 | 0.0 | 0.1 | 0.3 | 0.4 | 0.1 |

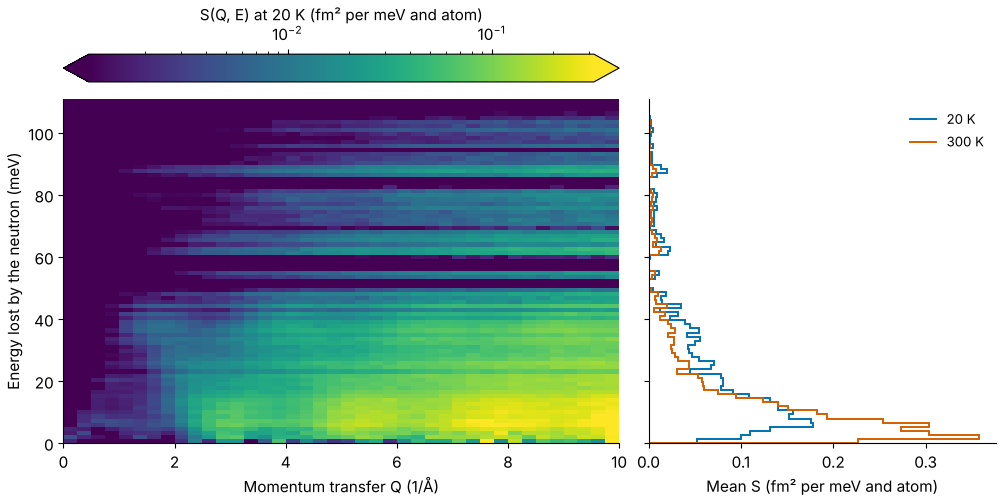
The coherent one-phonon scattering by a powder of S8 at 20 K (left, on a logarithmic scale), and its mean over Q from 2 to 10 1/Å at two temperatures (right). The speckle comes from sampling 100 vectors in each shell of Q.

These are the peaks of the mean spectrum at 20 K. A peak is a bin, 1.32 meV wide, that stands over three combined standard errors above the dip between it and any higher one. The search starts after the first bin that lies wholly above 0.1 THz, and at most the ten highest are listed.

| Energy (meV) | THz | S (fm² per meV and atom) | Standard error of S over ten batches of directions |
| --- | --- | --- | --- |
| 5.9 | 1.44 | 0.1781 | ±0.0022 |
| 25.7 | 6.22 | 0.0710 | ±0.0009 |
| 33.7 | 8.14 | 0.0553 | ±0.0004 |
| 36.3 | 8.78 | 0.0543 | ±0.0004 |
| 41.6 | 10.05 | 0.0321 | ±0.0004 |
| 44.2 | 10.69 | 0.0356 | ±0.0004 |
| 48.2 | 11.65 | 0.0184 | ±0.0004 |
| 62.7 | 15.16 | 0.0238 | ±0.0003 |
| 65.3 | 15.80 | 0.0165 | ±0.0002 |
| 87.8 | 21.22 | 0.0197 | ±0.0002 |

### Limits

As a test, six supercells were drawn from the harmonic phonons' own distribution of displacements, with zero-point motion. This is the rms force that the harmonic constants miss in them, as a share of the whole, at the first of 100, 300 and 600 K where it passes 40%. The test's supercell is smaller than the phonons', and has harmonic constants of its own. A large share need not shift an element's mean frequency much.

| T (K) | All atoms of S8 | F | V | Sb | Ce |
| --- | --- | --- | --- | --- | --- |
| 600 | 47% | 49% | 43% | 44% | 47% |

The bars cover the sampling alone. Incoherent scattering, absorption, scattering by several phonons and the modes' widths are left out, as is which Q and E an instrument can reach. In S8 47% of the rms force at 600 K isn't harmonic, so its values at that temperature and above are rough. No separate long-range electric term is added to the phonons, so the splitting of longitudinal from transverse optical modes is missing at Γ and rough near it. The potential has no spins, and magnetic scattering is left out.

Relaxed in the learned potential, S8 has the same structure as S11, with no atom over 0.01 Å from its counterpart. So these values are that one structure's, and can't tell those polymorphs apart.

## Powder patterns and thermal motion of polymorph S8

DFT here is VASP in r²SCAN+rVV10.

The phonons here are calculated in the learned interatomic potential that was used for the structure search.

A powder pattern is how a laboratory would recognise the phase. The lines' places follow from the cell by Bragg's law, λ = 2d sin θ, and their strengths from the structure factor F = Σ f·exp(−2π² g·U·g)·exp(2πi g·r), summed over the atoms. Here g is the reciprocal vector of length 1/d, r an atom's place, U its tensor of mean square displacements, and f its scattering strength. For X-rays f starts at the atomic number and falls with sin θ/λ, and for neutrons it's a fixed length, which doesn't grow with the atomic number. Both come from standard tables for neutral, natural atoms. The wavelength is set to λ = 1.5406 Å (copper Kα₁) throughout.

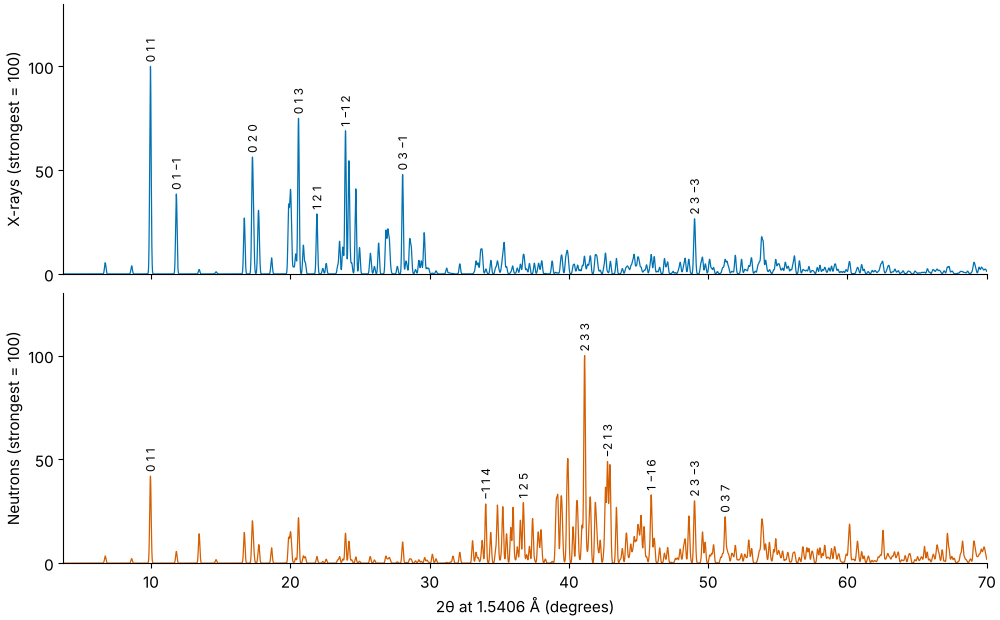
The calculated powder pattern of S8, for X-rays (top) and neutrons (bottom). Lines are given a full width of 0.12°, and some strong peaks are labelled, in the conventional cell of S8, by the reflection that adds the most at their top.

### Polymorph S8

DFT's static cell, in P1, has a = 5.377, b = 10.366 and c = 13.316 Å, with α = 79.4°, β = 83.1° and γ = 81.6°. The thermal strain comes from the learned potential's phonons in twelve strained cells. To first order it is the elastic compliance times Σ E·γ/V, where E is a mode's energy with its zero-point part, γ its Grüneisen tensor and V the volume. At 300 K that gives 0.50%, 1.83% and 1.13% along a, b and c. The cell then has a = 5.403, b = 10.555 and c = 13.465 Å, with α = 79.0°, β = 82.5° and γ = 80.7°, which is 3.0% larger in volume. The fractional coordinates are left as DFT's.

#### Thermal motion

An atom of mass m has U = Σ E·e·e*/(m·ω²), averaged over the mesh's wave vectors and summed over the branches, where E is a mode's energy with its zero-point part and e the atom's part of its eigenvector. These come from the learned potential's harmonic phonons, on a mesh of 12×6×4. A finite mesh misses a little of the longest waves' motion. At 300 K the distinct sites have the following, in Å², with B = 8π²U for the mean.

| Element and Wyckoff letter | x | y | z | Least U | Middle | Greatest | Mean U | B |
| --- | --- | --- | --- | --- | --- | --- | --- | --- |
| F a | 0.6287 | 0.7860 | 0.3623 | 0.0100 | 0.0169 | 0.0459 | 0.0243 | 1.91 |
| F a | 0.1788 | 0.9959 | 0.3042 | 0.0102 | 0.0158 | 0.0255 | 0.0172 | 1.36 |
| F a | 0.0163 | 0.8572 | 0.8151 | 0.0129 | 0.0360 | 0.0392 | 0.0294 | 2.32 |
| F a | 0.1566 | 0.9557 | 0.6143 | 0.0180 | 0.0298 | 0.0354 | 0.0277 | 2.19 |
| F a | 0.3194 | 0.9686 | 0.9640 | 0.0112 | 0.0229 | 0.0311 | 0.0217 | 1.72 |
| F a | 0.4621 | 0.9148 | 0.1529 | 0.0156 | 0.0169 | 0.0173 | 0.0166 | 1.31 |
| F a | 0.8353 | 0.1697 | 0.6229 | 0.0115 | 0.0197 | 0.0263 | 0.0192 | 1.51 |
| F a | 0.6905 | 0.0772 | 0.8243 | 0.0163 | 0.0188 | 0.0224 | 0.0192 | 1.51 |
| F a | 0.6361 | 0.9484 | 0.6769 | 0.0158 | 0.0271 | 0.0384 | 0.0271 | 2.14 |
| F a | 0.6644 | 0.0362 | 0.2774 | 0.0094 | 0.0166 | 0.0303 | 0.0188 | 1.48 |
| F a | 0.1255 | 0.7373 | 0.3842 | 0.0095 | 0.0221 | 0.0547 | 0.0288 | 2.27 |
| F a | 0.1351 | 0.0990 | 0.7744 | 0.0150 | 0.0191 | 0.0311 | 0.0217 | 1.72 |
| F a | 0.6129 | 0.5415 | 0.7364 | 0.0110 | 0.0160 | 0.0309 | 0.0193 | 1.52 |
| F a | 0.8464 | 0.9396 | 0.4528 | 0.0155 | 0.0309 | 0.0500 | 0.0321 | 2.54 |
| F a | 0.2975 | 0.2217 | 0.5742 | 0.0118 | 0.0268 | 0.0307 | 0.0231 | 1.82 |
| F a | 0.0013 | 0.1985 | 0.4234 | 0.0147 | 0.0309 | 0.0350 | 0.0269 | 2.12 |
| F a | 0.1948 | 0.4208 | 0.4350 | 0.0116 | 0.0193 | 0.0306 | 0.0205 | 1.62 |
| F a | 0.3164 | 0.2342 | 0.2325 | 0.0152 | 0.0269 | 0.0301 | 0.0241 | 1.90 |
| F a | 0.9654 | 0.8538 | 0.2115 | 0.0177 | 0.0201 | 0.0446 | 0.0275 | 2.17 |
| F a | 0.0916 | 0.4938 | 0.7756 | 0.0095 | 0.0182 | 0.0312 | 0.0196 | 1.55 |
| F a | 0.2358 | 0.2804 | 0.9111 | 0.0105 | 0.0201 | 0.0483 | 0.0263 | 2.07 |
| F a | 0.2388 | 0.5800 | 0.5784 | 0.0108 | 0.0204 | 0.0342 | 0.0218 | 1.72 |
| F a | 0.7912 | 0.3205 | 0.2490 | 0.0151 | 0.0435 | 0.0600 | 0.0395 | 3.12 |
| F a | 0.1089 | 0.4759 | 0.1171 | 0.0172 | 0.0321 | 0.0444 | 0.0312 | 2.47 |
| F a | 0.7077 | 0.3866 | 0.4817 | 0.0117 | 0.0179 | 0.0292 | 0.0196 | 1.55 |
| F a | 0.9558 | 0.3973 | 0.6274 | 0.0134 | 0.0182 | 0.0223 | 0.0179 | 1.42 |
| F a | 0.2707 | 0.7414 | 0.0806 | 0.0125 | 0.0273 | 0.0371 | 0.0256 | 2.02 |
| F a | 0.4494 | 0.5384 | 0.2481 | 0.0150 | 0.0181 | 0.0370 | 0.0234 | 1.84 |
| F a | 0.6424 | 0.4528 | 0.0662 | 0.0160 | 0.0442 | 0.0575 | 0.0392 | 3.10 |
| F a | 0.7485 | 0.6238 | 0.5392 | 0.0106 | 0.0177 | 0.0291 | 0.0191 | 1.51 |
| F a | 0.7109 | 0.3207 | 0.8825 | 0.0097 | 0.0189 | 0.0358 | 0.0214 | 1.69 |
| F a | 0.8719 | 0.5543 | 0.2936 | 0.0137 | 0.0210 | 0.0340 | 0.0229 | 1.81 |
| F a | 0.6017 | 0.1456 | 0.0795 | 0.0105 | 0.0192 | 0.0297 | 0.0198 | 1.57 |
| F a | 0.3566 | 0.5250 | 0.9095 | 0.0163 | 0.0275 | 0.0370 | 0.0269 | 2.13 |
| F a | 0.6167 | 0.7604 | 0.9182 | 0.0183 | 0.0341 | 0.0389 | 0.0304 | 2.40 |
| F a | 0.7429 | 0.6802 | 0.1119 | 0.0127 | 0.0217 | 0.0390 | 0.0245 | 1.93 |
| F a | 0.8051 | 0.9189 | 0.0071 | 0.0124 | 0.0173 | 0.0229 | 0.0176 | 1.39 |
| F a | 0.9225 | 0.7272 | 0.6782 | 0.0128 | 0.0416 | 0.0498 | 0.0347 | 2.74 |
| F a | 0.4592 | 0.3313 | 0.7226 | 0.0179 | 0.0271 | 0.0389 | 0.0280 | 2.21 |
| F a | 0.1152 | 0.1194 | 0.1104 | 0.0095 | 0.0200 | 0.0316 | 0.0203 | 1.61 |
| V a | 0.3849 | 0.0838 | 0.1947 | 0.0080 | 0.0096 | 0.0164 | 0.0113 | 0.89 |
| V a | 0.8978 | 0.8873 | 0.3356 | 0.0079 | 0.0093 | 0.0202 | 0.0125 | 0.98 |
| V a | 0.0276 | 0.2879 | 0.5162 | 0.0100 | 0.0121 | 0.0146 | 0.0123 | 0.97 |
| V a | 0.9221 | 0.5701 | 0.6578 | 0.0086 | 0.0100 | 0.0129 | 0.0105 | 0.83 |
| V a | 0.4152 | 0.4101 | 0.8287 | 0.0084 | 0.0101 | 0.0189 | 0.0125 | 0.98 |
| V a | 0.5224 | 0.8242 | 0.0286 | 0.0118 | 0.0121 | 0.0173 | 0.0137 | 1.08 |
| Sb a | 0.9160 | 0.0029 | 0.7177 | 0.0116 | 0.0142 | 0.0189 | 0.0149 | 1.18 |
| Sb a | 0.7787 | 0.4928 | 0.1768 | 0.0116 | 0.0171 | 0.0181 | 0.0156 | 1.23 |
| Ce a | 0.4765 | 0.5837 | 0.4243 | 0.0080 | 0.0086 | 0.0170 | 0.0112 | 0.89 |
| Ce a | 0.9498 | 0.1234 | 0.9562 | 0.0080 | 0.0089 | 0.0187 | 0.0119 | 0.94 |

| T (K) | Mean U of F | Mean U of V | Mean U of Sb | Mean U of Ce |
| --- | --- | --- | --- | --- |
| 0 | 0.0049 | 0.0018 | 0.0016 | 0.0013 |
| 100 | 0.0096 | 0.0045 | 0.0053 | 0.0041 |
| 200 | 0.0168 | 0.0083 | 0.0102 | 0.0078 |
| 300 | 0.0244 | 0.0121 | 0.0152 | 0.0115 |
| 400 | 0.0321 | 0.0160 | 0.0203 | 0.0153 |
| 600 | 0.0477 | 0.0239 | 0.0303 | 0.0229 |
| 900 | 0.0713 | 0.0357 | 0.0455 | 0.0344 |

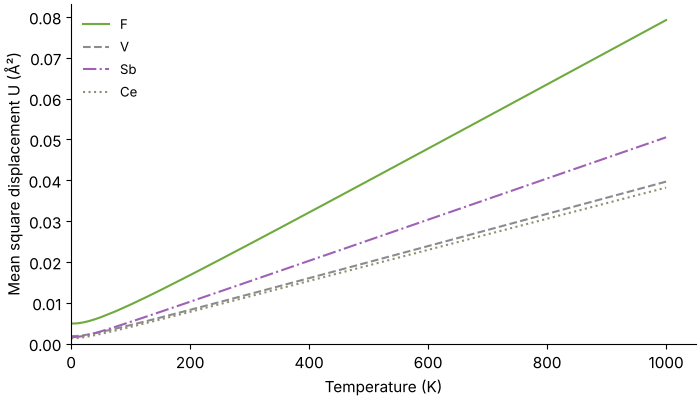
The harmonic mean square displacement along one direction in S8, averaged over directions and over each element's atoms. What remains at 0 K is zero-point motion.

#### The strongest X-ray line, worked through

For 0 1 1, d = 8.8702 Å, so 2θ = 9.96° and sin θ/λ = 0.0564 per Å. Each element's sum is over its atoms in the calculated cell of 50, and holds their phases and thermal factors.

| Element | f (electrons) | Sum, real part | Imaginary part |
| --- | --- | --- | --- |
| F | 8.77 | 3.257 | 0.035 |
| V | 22.02 | 1.132 | 2.206 |
| Sb | 49.64 | −0.665 | −1.851 |
| Ce | 56.03 | 1.868 | 0.528 |

Adding f times each sum gives |F| = 125.8 electrons. The line's strength is |F|² times the number of equivalent reflections, 2, times the Lorentz and polarisation factor (1 + cos²2θ)/(sin²θ·cos θ) = 262.2. Neutrons have the same form without the factor 1 + cos²2θ.

#### Lines

From 2θ = 3.1° to 70°, 465 distinct reflections reach 1% of the strongest for X-rays or for neutrons. These are the 150 strongest. Reflections that overlap are listed apart.

| h k l | d (Å) | 2θ (°) | Equivalents | X-ray F (electrons) | X-ray strength (strongest = 100) | Neutron F (fm) | Neutron strength (strongest = 100) |
| --- | --- | --- | --- | --- | --- | --- | --- |
| 0 1 1 | 8.8702 | 9.96 | 2 | 125.8 | 100.0 | 24.8 | 56.1 |
| 0 1 −1 | 7.4793 | 11.82 | 2 | 92.8 | 38.5 | 10.8 | 7.6 |
| 0 0 2 | 6.5728 | 13.46 | 2 | 25.1 | 2.2 | 19.4 | 19.0 |
| 1 0 0 | 5.3036 | 16.70 | 2 | 110.4 | 26.9 | 24.5 | 19.8 |
| 0 2 0 | 5.1282 | 17.28 | 2 | 155.9 | 50.1 | 28.3 | 24.7 |
| 1 0 1 | 5.1040 | 17.36 | 2 | 95.5 | 18.6 | 15.9 | 7.7 |
| 1 1 0 | 5.0076 | 17.70 | 2 | 99.9 | 19.6 | 9.7 | 2.8 |
| 1 1 1 | 4.9919 | 17.75 | 2 | 90.6 | 16.0 | 18.8 | 10.3 |
| 1 0 −1 | 4.7517 | 18.66 | 2 | 66.3 | 7.7 | 19.3 | 9.9 |
| 1 −1 0 | 4.4616 | 19.88 | 2 | 142.2 | 31.3 | 25.9 | 15.6 |
| 0 2 2 | 4.4351 | 20.00 | 2 | 143.7 | 31.5 | 25.9 | 15.5 |
| 1 1 −1 | 4.4194 | 20.08 | 2 | 108.3 | 17.8 | 20.0 | 9.2 |
| 1 0 2 | 4.3521 | 20.39 | 2 | 80.8 | 9.6 | 12.0 | 3.2 |
| 0 1 3 | 4.3098 | 20.59 | 2 | 228.4 | 75.0 | 36.6 | 29.3 |
| 1 −1 1 | 4.2388 | 20.94 | 2 | 99.5 | 13.7 | 14.8 | 4.6 |
| 1 2 1 | 4.0526 | 21.91 | 2 | 151.3 | 28.9 | 14.9 | 4.3 |
| 1 2 2 | 3.7762 | 23.54 | 2 | 119.8 | 15.6 | 15.8 | 4.2 |
| 0 2 −2 | 3.7397 | 23.77 | 2 | 110.0 | 12.9 | 12.6 | 2.6 |
| 1 −1 2 | 3.7101 | 23.97 | 2 | 256.5 | 68.9 | 34.4 | 19.2 |
| 1 1 −2 | 3.6737 | 24.21 | 2 | 201.7 | 41.7 | 20.8 | 6.9 |
| −1 1 2 | 3.6731 | 24.21 | 2 | 105.5 | 11.4 | 20.7 | 6.8 |
| 1 2 −1 | 3.6009 | 24.70 | 2 | 204.1 | 41.0 | 16.1 | 4.0 |
| 1 0 3 | 3.5628 | 24.97 | 2 | 114.8 | 12.7 | 9.0 | 1.2 |
| 0 3 1 | 3.4587 | 25.74 | 2 | 91.0 | 7.5 | 16.9 | 4.0 |
| −1 2 1 | 3.3805 | 26.34 | 2 | 131.5 | 14.9 | 2.9 | 0.1 |
| 1 2 3 | 3.3160 | 26.87 | 2 | 157.1 | 20.3 | 18.5 | 4.5 |
| 0 1 4 | 3.3012 | 26.99 | 2 | 114.0 | 10.6 | 12.0 | 1.9 |
| 1 −2 1 | 3.2980 | 27.01 | 2 | 109.5 | 9.8 | 6.4 | 0.5 |
| 0 0 4 | 3.2864 | 27.11 | 2 | 134.6 | 14.6 | 16.1 | 3.3 |
| 0 3 −1 | 3.1767 | 28.07 | 2 | 252.6 | 47.9 | 33.7 | 13.6 |
| −1 2 2 | 3.1212 | 28.58 | 2 | 129.5 | 12.1 | 8.8 | 0.9 |
| −1 1 3 | 3.1095 | 28.69 | 2 | 128.5 | 11.8 | 14.4 | 2.4 |
| 1 3 2 | 3.0526 | 29.23 | 2 | 97.5 | 6.5 | 14.0 | 2.2 |
| 1 1 −3 | 3.0350 | 29.41 | 2 | 96.1 | 6.3 | 10.3 | 1.2 |
| 0 2 4 | 3.0158 | 29.60 | 2 | 145.5 | 14.2 | 3.1 | 0.1 |
| 1 1 4 | 3.0106 | 29.65 | 2 | 110.9 | 8.2 | 18.0 | 3.5 |
| −1 2 3 | 2.7803 | 32.17 | 2 | 93.1 | 4.9 | 27.3 | 6.9 |
| 1 −3 0 | 2.7052 | 33.09 | 2 | 5.6 | 0.0 | 40.4 | 14.4 |
| 2 1 1 | 2.6856 | 33.34 | 2 | 108.4 | 6.1 | 28.2 | 6.9 |
| 2 0 0 | 2.6518 | 33.77 | 2 | 126.0 | 8.0 | 39.4 | 13.2 |
| −1 1 4 | 2.6325 | 34.03 | 2 | 60.0 | 1.8 | 66.5 | 37.1 |
| 0 3 4 | 2.6069 | 34.37 | 2 | 24.0 | 0.3 | 32.4 | 8.6 |
| 1 −3 1 | 2.6062 | 34.38 | 2 | 87.0 | 3.7 | 29.4 | 7.1 |
| 0 2 −4 | 2.5711 | 34.87 | 2 | 111.8 | 5.9 | 67.5 | 36.6 |
| 0 4 2 | 2.5434 | 35.26 | 2 | 80.9 | 3.0 | 65.3 | 33.5 |
| 1 3 4 | 2.5371 | 35.35 | 2 | 153.4 | 10.7 | 11.4 | 1.0 |
| 1 1 5 | 2.5248 | 35.53 | 2 | 68.0 | 2.1 | 44.9 | 15.6 |
| 1 4 1 | 2.5044 | 35.83 | 2 | 17.2 | 0.1 | 54.3 | 22.5 |
| 0 3 −3 | 2.4931 | 35.99 | 2 | 46.7 | 1.0 | 68.8 | 35.8 |
| 1 4 2 | 2.4730 | 36.30 | 2 | 81.4 | 2.9 | 37.5 | 10.5 |
| 1 0 5 | 2.4584 | 36.52 | 2 | 105.1 | 4.7 | 61.2 | 27.5 |
| 0 1 −5 | 2.4464 | 36.71 | 2 | 93.2 | 3.7 | 35.8 | 9.4 |
| 1 2 5 | 2.4449 | 36.73 | 2 | 68.7 | 2.0 | 57.8 | 24.3 |
| −1 2 4 | 2.4422 | 36.77 | 2 | 75.3 | 2.4 | 32.1 | 7.5 |
| −2 1 1 | 2.4170 | 37.17 | 2 | 110.9 | 5.0 | 38.9 | 10.8 |
| 0 4 3 | 2.4030 | 37.39 | 2 | 17.8 | 0.1 | 63.8 | 28.7 |
| 2 0 3 | 2.3798 | 37.77 | 2 | 45.3 | 0.8 | 42.4 | 12.5 |
| 2 0 −2 | 2.3759 | 37.84 | 2 | 107.7 | 4.6 | 41.4 | 11.9 |
| 2 −1 2 | 2.3664 | 37.99 | 2 | 16.7 | 0.1 | 49.6 | 16.9 |
| 1 2 −4 | 2.3046 | 39.05 | 2 | 44.5 | 0.7 | 46.5 | 14.1 |
| 2 3 1 | 2.3013 | 39.11 | 2 | 17.9 | 0.1 | 67.0 | 29.2 |
| 1 3 −3 | 2.2957 | 39.21 | 2 | 36.7 | 0.5 | 77.2 | 38.6 |
| 0 3 5 | 2.2853 | 39.40 | 2 | 74.7 | 2.0 | 40.8 | 10.7 |
| −2 1 2 | 2.2830 | 39.44 | 2 | 111.2 | 4.4 | 63.4 | 25.8 |
| 2 3 2 | 2.2790 | 39.51 | 2 | 134.1 | 6.4 | 60.4 | 23.3 |
| 1 0 −5 | 2.2647 | 39.77 | 2 | 138.2 | 6.7 | 15.3 | 1.5 |
| 0 4 −2 | 2.2593 | 39.87 | 2 | 159.0 | 8.8 | 82.0 | 42.2 |
| 2 3 0 | 2.2548 | 39.95 | 2 | 69.0 | 1.7 | 85.0 | 45.2 |
| 2 1 4 | 2.2361 | 40.30 | 2 | 101.7 | 3.5 | 61.4 | 23.2 |
| 0 1 6 | 2.2232 | 40.55 | 2 | 54.2 | 1.0 | 69.8 | 29.7 |
| 1 −3 3 | 2.2188 | 40.63 | 2 | 97.6 | 3.2 | 62.8 | 24.0 |
| 2 −2 1 | 2.2033 | 40.93 | 2 | 33.8 | 0.4 | 52.9 | 16.8 |
| 1 4 4 | 2.2012 | 40.97 | 2 | 100.4 | 3.3 | 36.6 | 8.0 |
| 2 3 3 | 2.1936 | 41.12 | 2 | 118.5 | 4.6 | 129.7 | 100.0 |
| 0 0 6 | 2.1909 | 41.17 | 2 | 11.9 | 0.0 | 63.3 | 23.7 |
| 1 −4 0 | 2.1907 | 41.17 | 2 | 47.8 | 0.7 | 53.6 | 17.0 |
| 2 0 4 | 2.1761 | 41.46 | 2 | 104.6 | 3.5 | 64.0 | 24.0 |
| 2 0 −3 | 2.1719 | 41.55 | 2 | 145.6 | 6.8 | 67.4 | 26.5 |
| 1 1 −5 | 2.1707 | 41.57 | 2 | 57.4 | 1.1 | 41.3 | 9.9 |
| 0 2 6 | 2.1549 | 41.89 | 2 | 143.4 | 6.5 | 76.2 | 33.4 |
| 2 3 −1 | 2.1510 | 41.97 | 2 | 120.5 | 4.5 | 48.1 | 13.3 |
| 1 4 −2 | 2.1484 | 42.02 | 2 | 75.7 | 1.8 | 40.4 | 9.3 |
| 2 1 −3 | 2.1374 | 42.25 | 2 | 75.9 | 1.8 | 50.8 | 14.6 |
| 1 −4 1 | 2.1246 | 42.52 | 2 | 99.2 | 3.0 | 32.8 | 6.0 |
| 2 −2 2 | 2.1194 | 42.62 | 2 | 156.2 | 7.4 | 86.6 | 41.8 |
| 1 2 6 | 2.1184 | 42.65 | 2 | 92.8 | 2.6 | 32.7 | 6.0 |
| −2 1 3 | 2.1124 | 42.77 | 2 | 54.2 | 0.9 | 107.4 | 64.0 |
| −2 2 2 | 2.1055 | 42.92 | 2 | 25.6 | 0.2 | 87.5 | 42.2 |
| 1 0 6 | 2.1027 | 42.98 | 2 | 142.1 | 6.0 | 77.3 | 32.9 |
| 0 5 1 | 2.0828 | 43.41 | 2 | 160.5 | 7.5 | 81.6 | 36.0 |
| 0 5 0 | 2.0513 | 44.11 | 2 | 62.4 | 1.1 | 49.3 | 12.8 |
| −1 4 3 | 2.0485 | 44.18 | 2 | 66.1 | 1.2 | 40.6 | 8.7 |
| 1 3 −4 | 2.0372 | 44.43 | 2 | 84.3 | 2.0 | 45.7 | 10.8 |
| 2 4 1 | 2.0310 | 44.58 | 2 | 140.8 | 5.4 | 35.9 | 6.6 |
| 2 1 5 | 2.0261 | 44.69 | 2 | 131.1 | 4.7 | 54.2 | 15.1 |
| 2 2 −3 | 2.0211 | 44.81 | 2 | 68.1 | 1.3 | 42.5 | 9.2 |
| 1 −4 2 | 2.0151 | 44.95 | 2 | 160.4 | 6.9 | 64.6 | 21.2 |
| 1 2 −5 | 2.0061 | 45.16 | 2 | 71.3 | 1.3 | 53.4 | 14.4 |
| 2 2 5 | 2.0047 | 45.19 | 2 | 77.7 | 1.6 | 57.0 | 16.3 |
| 0 5 3 | 1.9961 | 45.40 | 2 | 63.6 | 1.1 | 65.0 | 21.1 |
| −2 2 3 | 1.9794 | 45.80 | 2 | 94.1 | 2.3 | 36.2 | 6.4 |
| 2 4 3 | 1.9755 | 45.90 | 2 | 70.3 | 1.3 | 42.9 | 9.0 |
| 1 −1 6 | 1.9751 | 45.91 | 2 | 131.8 | 4.4 | 60.7 | 18.1 |
| 0 5 −1 | 1.9750 | 45.91 | 2 | 112.8 | 3.2 | 56.0 | 15.4 |
| 2 0 −4 | 1.9672 | 46.10 | 2 | 138.0 | 4.8 | 39.5 | 7.6 |
| 1 4 −3 | 1.9655 | 46.15 | 2 | 127.4 | 4.1 | 41.2 | 8.3 |
| −2 3 1 | 1.9508 | 46.52 | 2 | 113.3 | 3.2 | 45.2 | 9.8 |
| 2 −3 1 | 1.9372 | 46.86 | 2 | 173.5 | 7.3 | 36.8 | 6.4 |
| 0 3 −5 | 1.9282 | 47.09 | 2 | 138.3 | 4.6 | 41.7 | 8.2 |
| 1 1 −6 | 1.8851 | 48.24 | 2 | 116.7 | 3.1 | 44.5 | 8.9 |
| 1 −4 3 | 1.8811 | 48.35 | 2 | 178.2 | 7.2 | 56.8 | 14.5 |
| 0 2 7 | 1.8718 | 48.60 | 2 | 159.1 | 5.7 | 68.1 | 20.7 |
| 0 4 −4 | 1.8698 | 48.66 | 2 | 65.1 | 0.9 | 40.5 | 7.3 |
| 2 3 −3 | 1.8578 | 48.99 | 2 | 242.4 | 12.9 | 69.0 | 20.9 |
| 2 −1 5 | 1.8565 | 49.03 | 2 | 189.9 | 7.9 | 59.7 | 15.6 |
| 2 −2 4 | 1.8551 | 49.07 | 2 | 204.3 | 9.2 | 49.4 | 10.7 |
| −2 2 4 | 1.8366 | 49.60 | 2 | 156.1 | 5.2 | 59.2 | 15.1 |
| 0 4 6 | 1.8306 | 49.77 | 2 | 74.8 | 1.2 | 47.5 | 9.6 |
| 1 3 −5 | 1.8145 | 50.24 | 2 | 112.3 | 2.6 | 37.6 | 6.0 |
| −2 3 3 | 1.8096 | 50.39 | 2 | 99.0 | 2.0 | 39.3 | 6.5 |
| 1 −5 1 | 1.7822 | 51.22 | 2 | 46.3 | 0.4 | 43.8 | 7.8 |
| 0 3 7 | 1.7821 | 51.22 | 2 | 119.8 | 2.9 | 65.5 | 17.5 |
| 2 4 5 | 1.7779 | 51.35 | 2 | 133.5 | 3.5 | 38.9 | 6.1 |
| 2 3 6 | 1.7593 | 51.93 | 2 | 151.8 | 4.4 | 45.8 | 8.3 |
| 3 0 −1 | 1.7288 | 52.92 | 2 | 124.7 | 2.9 | 46.2 | 8.2 |
| 1 6 3 | 1.7064 | 53.67 | 2 | 156.4 | 4.4 | 41.1 | 6.4 |
| 3 0 3 | 1.7013 | 53.84 | 2 | 233.1 | 9.7 | 63.5 | 15.1 |
| 3 2 −1 | 1.6983 | 53.95 | 2 | 247.2 | 10.8 | 61.7 | 14.2 |
| 3 3 2 | 1.6931 | 54.13 | 2 | 182.5 | 5.8 | 44.8 | 7.5 |
| −1 2 7 | 1.6856 | 54.39 | 2 | 90.9 | 1.4 | 49.3 | 9.0 |
| 3 −1 2 | 1.6769 | 54.69 | 2 | 105.2 | 1.9 | 48.2 | 8.5 |
| 1 4 7 | 1.6725 | 54.85 | 2 | 191.1 | 6.2 | 61.3 | 13.7 |
| 1 −3 6 | 1.6357 | 56.19 | 2 | 220.4 | 7.8 | 38.4 | 5.2 |
| −1 3 7 | 1.6083 | 57.23 | 2 | 149.1 | 3.4 | 51.2 | 8.9 |
| −2 3 5 | 1.5926 | 57.85 | 2 | 44.9 | 0.3 | 44.8 | 6.7 |
| 0 6 −2 | 1.5884 | 58.02 | 2 | 154.4 | 3.6 | 52.2 | 9.1 |
| 1 6 −2 | 1.5680 | 58.85 | 2 | 83.3 | 1.0 | 47.3 | 7.3 |
| 0 6 5 | 1.5629 | 59.06 | 2 | 122.1 | 2.1 | 44.1 | 6.3 |
| 2 5 6 | 1.5367 | 60.17 | 2 | 137.1 | 2.6 | 60.7 | 11.6 |
| −2 5 1 | 1.5242 | 60.71 | 2 | 91.3 | 1.1 | 54.5 | 9.2 |
| 2 2 −6 | 1.5175 | 61.01 | 2 | 173.4 | 4.0 | 46.6 | 6.7 |
| 1 7 3 | 1.4840 | 62.54 | 2 | 130.2 | 2.1 | 63.1 | 11.9 |
| 1 1 −8 | 1.4833 | 62.57 | 2 | 78.2 | 0.8 | 47.9 | 6.8 |
| 1 7 0 | 1.4663 | 63.38 | 2 | 82.4 | 0.8 | 45.5 | 6.1 |
| 1 −5 5 | 1.4234 | 65.53 | 2 | 83.1 | 0.8 | 56.9 | 9.0 |
| 2 −1 8 | 1.4060 | 66.44 | 2 | 132.3 | 1.9 | 61.7 | 10.4 |
| 2 7 2 | 1.3994 | 66.80 | 2 | 35.6 | 0.1 | 56.3 | 8.6 |
| 1 −1 9 | 1.3926 | 67.17 | 2 | 17.3 | 0.0 | 53.3 | 7.6 |
| 1 7 −2 | 1.3732 | 68.24 | 2 | 73.0 | 0.6 | 50.4 | 6.7 |
| 4 1 1 | 1.3496 | 69.61 | 2 | 160.2 | 2.6 | 55.6 | 7.9 |

### Limits

As a test, six supercells were drawn from the harmonic phonons' own distribution of displacements, with zero-point motion. This is the rms force that the harmonic constants miss in them, as a share of the whole, at the first of 100, 300 and 600 K where it passes 40%. The test's supercell is smaller than the phonons', and has harmonic constants of its own. A large share need not shift an element's mean frequency much.

| T (K) | All atoms of S8 | F | V | Sb | Ce |
| --- | --- | --- | --- | --- | --- |
| 600 | 47% | 49% | 43% | 44% | 47% |

Texture, absorption, anomalous scattering and diffuse scattering are left out. The neutron pattern is the nuclei's alone, with no magnetic lines. In S8 47% of the rms force at 600 K isn't harmonic, so its values at that temperature and above are rough. No separate long-range electric term is added to the phonons, so the splitting of longitudinal from transverse optical modes is missing at Γ and rough near it.

DFT did not finish relaxing S8, so its peaks' angles, and their shifts in the learned potential's cell, are for a cell that isn't at DFT's minimum.



Relaxed in the learned potential, S8 has the same structure as S11, with no atom over 0.01 Å from its counterpart. So the thermal motion and expansion here are that one structure's, and can't tell those polymorphs apart.

Further known sources of error: the mesh of k-points or wave vectors.

## Local structure and the atoms' vibrations of polymorph S8

The phonons here are calculated in the learned interatomic potential that was used for the structure search.

Total scattering and X-ray absorption fine structure see distances between atoms, blurred by vibration. Neighbours tend to move together, so the blur is less than their separate motions would give. For two atoms joined by the unit vector d, the mean square relative displacement is σ² = d·U₁·d + d·U₂·d − 2⟨(d·u₁)(d·u₂)⟩, where U is an atom's own mean square displacement and the last term is summed over all the phonons with their phases.

### Polymorph S8

The phonons are the learned potential's, from a supercell of 3000 atoms and a mesh of 12×6×4 wave vectors. Distances are those of its static structure, with no thermal expansion.

#### Near contacts

Each row is a set of contacts that symmetry makes equal, in the first shell of its two elements. Two elements are listed if their shortest distance is within 1.25 times the larger of their nearest-neighbour distances. A shell ends at the widest gap in their distances that begins within 1.35 times the shortest. σ² is in Å². The last column is the share of the two atoms' separate motion at 300 K that their moving together removes.

| Pair | Length (Å) | In the primitive cell | σ² at 20 K | σ² at 100 K | σ² at 200 K | σ² at 300 K | σ² at 450 K | σ² at 600 K | Correlation |
| --- | --- | --- | --- | --- | --- | --- | --- | --- | --- |
| V–F | 1.681 | 1 | 0.0015 | 0.0015 | 0.0015 | 0.0016 | 0.0018 | 0.0020 | 94% |
| V–F | 1.685 | 1 | 0.0015 | 0.0015 | 0.0015 | 0.0016 | 0.0018 | 0.0021 | 95% |
| V–F | 1.699 | 1 | 0.0016 | 0.0016 | 0.0016 | 0.0017 | 0.0019 | 0.0022 | 93% |
| V–F | 1.700 | 1 | 0.0017 | 0.0017 | 0.0017 | 0.0019 | 0.0022 | 0.0026 | 94% |
| V–F | 1.710 | 1 | 0.0016 | 0.0016 | 0.0016 | 0.0017 | 0.0019 | 0.0022 | 96% |
| V–F | 1.712 | 1 | 0.0017 | 0.0017 | 0.0018 | 0.0019 | 0.0022 | 0.0026 | 92% |
| V–F | 1.717 | 1 | 0.0017 | 0.0017 | 0.0018 | 0.0019 | 0.0022 | 0.0026 | 95% |
| V–F | 1.718 | 1 | 0.0016 | 0.0016 | 0.0016 | 0.0017 | 0.0019 | 0.0023 | 96% |
| V–F | 1.728 | 1 | 0.0016 | 0.0016 | 0.0017 | 0.0018 | 0.0020 | 0.0024 | 95% |
| V–F | 1.730 | 1 | 0.0016 | 0.0017 | 0.0017 | 0.0018 | 0.0020 | 0.0024 | 95% |
| V–F | 1.843 | 1 | 0.0022 | 0.0022 | 0.0023 | 0.0025 | 0.0031 | 0.0038 | 90% |
| V–F | 1.849 | 1 | 0.0022 | 0.0022 | 0.0023 | 0.0026 | 0.0032 | 0.0039 | 89% |
| V–F | 1.861 | 1 | 0.0023 | 0.0023 | 0.0024 | 0.0027 | 0.0034 | 0.0042 | 86% |
| V–F | 1.861 | 1 | 0.0025 | 0.0025 | 0.0028 | 0.0033 | 0.0043 | 0.0053 | 87% |
| V–F | 1.862 | 1 | 0.0023 | 0.0023 | 0.0025 | 0.0028 | 0.0035 | 0.0043 | 85% |
| V–F | 1.863 | 1 | 0.0023 | 0.0023 | 0.0025 | 0.0029 | 0.0037 | 0.0045 | 86% |
| V–F | 1.864 | 1 | 0.0023 | 0.0023 | 0.0025 | 0.0028 | 0.0035 | 0.0043 | 86% |
| V–F | 1.867 | 1 | 0.0023 | 0.0023 | 0.0025 | 0.0028 | 0.0035 | 0.0043 | 87% |
| V–F | 1.871 | 1 | 0.0024 | 0.0024 | 0.0026 | 0.0030 | 0.0037 | 0.0046 | 86% |
| V–F | 1.872 | 1 | 0.0023 | 0.0024 | 0.0025 | 0.0029 | 0.0036 | 0.0045 | 85% |
| V–F | 1.872 | 1 | 0.0023 | 0.0023 | 0.0025 | 0.0029 | 0.0037 | 0.0045 | 86% |
| V–F | 1.878 | 1 | 0.0025 | 0.0025 | 0.0028 | 0.0033 | 0.0043 | 0.0053 | 87% |
| V–F | 1.880 | 1 | 0.0023 | 0.0024 | 0.0026 | 0.0030 | 0.0038 | 0.0048 | 85% |
| V–F | 1.882 | 1 | 0.0026 | 0.0026 | 0.0029 | 0.0034 | 0.0044 | 0.0055 | 90% |
| V–F | 1.882 | 1 | 0.0024 | 0.0024 | 0.0027 | 0.0031 | 0.0039 | 0.0049 | 85% |
| V–F | 1.891 | 1 | 0.0024 | 0.0025 | 0.0027 | 0.0032 | 0.0041 | 0.0051 | 84% |
| V–F | 1.901 | 1 | 0.0025 | 0.0025 | 0.0028 | 0.0033 | 0.0043 | 0.0054 | 82% |
| V–F | 1.901 | 1 | 0.0026 | 0.0026 | 0.0030 | 0.0035 | 0.0046 | 0.0057 | 85% |
| V–F | 1.961 | 1 | 0.0027 | 0.0029 | 0.0034 | 0.0041 | 0.0054 | 0.0069 | 79% |
| V–F | 1.975 | 1 | 0.0028 | 0.0030 | 0.0035 | 0.0043 | 0.0058 | 0.0073 | 79% |
| V–F | 1.986 | 1 | 0.0029 | 0.0031 | 0.0038 | 0.0047 | 0.0063 | 0.0081 | 79% |
| V–F | 1.986 | 1 | 0.0029 | 0.0031 | 0.0037 | 0.0046 | 0.0061 | 0.0078 | 77% |
| V–F | 1.999 | 1 | 0.0028 | 0.0030 | 0.0035 | 0.0043 | 0.0057 | 0.0073 | 83% |
| V–F | 2.011 | 1 | 0.0031 | 0.0033 | 0.0041 | 0.0052 | 0.0071 | 0.0091 | 83% |
| V–F | 2.034 | 1 | 0.0030 | 0.0033 | 0.0040 | 0.0051 | 0.0069 | 0.0089 | 80% |
| V–F | 2.058 | 1 | 0.0034 | 0.0037 | 0.0046 | 0.0060 | 0.0082 | 0.0106 | 83% |
| Sb–F | 1.838 | 1 | 0.0014 | 0.0014 | 0.0015 | 0.0015 | 0.0018 | 0.0021 | 95% |
| Sb–F | 1.839 | 1 | 0.0014 | 0.0014 | 0.0015 | 0.0015 | 0.0018 | 0.0021 | 96% |
| Sb–F | 1.843 | 1 | 0.0015 | 0.0015 | 0.0015 | 0.0016 | 0.0018 | 0.0021 | 96% |
| Sb–F | 1.843 | 1 | 0.0014 | 0.0015 | 0.0015 | 0.0016 | 0.0018 | 0.0021 | 95% |
| Sb–F | 1.848 | 1 | 0.0015 | 0.0015 | 0.0015 | 0.0016 | 0.0019 | 0.0022 | 94% |
| Sb–F | 1.850 | 1 | 0.0015 | 0.0015 | 0.0015 | 0.0016 | 0.0018 | 0.0022 | 95% |
| Sb–F | 1.912 | 1 | 0.0018 | 0.0018 | 0.0019 | 0.0021 | 0.0026 | 0.0032 | 93% |
| Sb–F | 1.921 | 1 | 0.0018 | 0.0018 | 0.0020 | 0.0022 | 0.0027 | 0.0033 | 93% |
| Sb–F | 1.923 | 1 | 0.0018 | 0.0018 | 0.0019 | 0.0022 | 0.0027 | 0.0033 | 94% |
| Sb–F | 1.927 | 1 | 0.0019 | 0.0019 | 0.0020 | 0.0022 | 0.0028 | 0.0034 | 94% |
| Sb–F | 1.946 | 1 | 0.0019 | 0.0020 | 0.0021 | 0.0024 | 0.0030 | 0.0037 | 92% |
| Sb–F | 1.948 | 1 | 0.0019 | 0.0020 | 0.0021 | 0.0024 | 0.0030 | 0.0037 | 90% |
| Ce–F | 2.318 | 1 | 0.0030 | 0.0033 | 0.0043 | 0.0056 | 0.0077 | 0.0100 | 75% |
| Ce–F | 2.327 | 1 | 0.0028 | 0.0031 | 0.0041 | 0.0053 | 0.0074 | 0.0095 | 80% |
| Ce–F | 2.335 | 1 | 0.0028 | 0.0031 | 0.0040 | 0.0051 | 0.0071 | 0.0092 | 76% |
| Ce–F | 2.350 | 1 | 0.0029 | 0.0032 | 0.0042 | 0.0054 | 0.0076 | 0.0098 | 75% |
| Ce–F | 2.355 | 1 | 0.0029 | 0.0033 | 0.0044 | 0.0057 | 0.0080 | 0.0103 | 76% |
| Ce–F | 2.356 | 1 | 0.0029 | 0.0032 | 0.0043 | 0.0057 | 0.0079 | 0.0102 | 74% |
| Ce–F | 2.365 | 1 | 0.0030 | 0.0034 | 0.0047 | 0.0062 | 0.0086 | 0.0112 | 76% |
| Ce–F | 2.366 | 1 | 0.0028 | 0.0033 | 0.0044 | 0.0058 | 0.0081 | 0.0105 | 70% |
| Ce–F | 2.367 | 1 | 0.0033 | 0.0038 | 0.0052 | 0.0069 | 0.0098 | 0.0127 | 73% |
| Ce–F | 2.379 | 1 | 0.0029 | 0.0034 | 0.0045 | 0.0060 | 0.0084 | 0.0109 | 77% |
| Ce–F | 2.382 | 1 | 0.0031 | 0.0037 | 0.0051 | 0.0068 | 0.0096 | 0.0126 | 72% |
| Ce–F | 2.404 | 1 | 0.0031 | 0.0036 | 0.0050 | 0.0066 | 0.0093 | 0.0121 | 73% |
| Ce–F | 2.507 | 1 | 0.0040 | 0.0048 | 0.0070 | 0.0096 | 0.0137 | 0.0180 | 72% |
| Ce–F | 2.516 | 1 | 0.0042 | 0.0051 | 0.0075 | 0.0104 | 0.0149 | 0.0196 | 66% |
| Ce–F | 2.558 | 1 | 0.0045 | 0.0057 | 0.0086 | 0.0120 | 0.0174 | 0.0229 | 65% |
| Ce–F | 2.603 | 1 | 0.0050 | 0.0068 | 0.0107 | 0.0151 | 0.0220 | 0.0291 | 54% |

Where a shell is narrow, a measurement sees its thermal σ² and the static variance of its lengths added together. By kind, and split at any gap of over 0.2 Å, these are:

| Pair | Contacts in the primitive cell | Mean length (Å) | Static variance (Å²) | Thermal σ² at 20 K (Å²) | At 300 K | Range of lengths (Å) | Range of σ² at 300 K |
| --- | --- | --- | --- | --- | --- | --- | --- |
| V–F | 36 | 1.855 | 0.0113 | 0.0023 | 0.0030 | 1.681 to 2.058 | 0.0016 to 0.0060 |
| Sb–F | 12 | 1.887 | 0.0019 | 0.0017 | 0.0019 | 1.838 to 1.948 | 0.0015 to 0.0024 |
| Ce–F | 16 | 2.405 | 0.0073 | 0.0033 | 0.0074 | 2.318 to 2.603 | 0.0051 to 0.0151 |

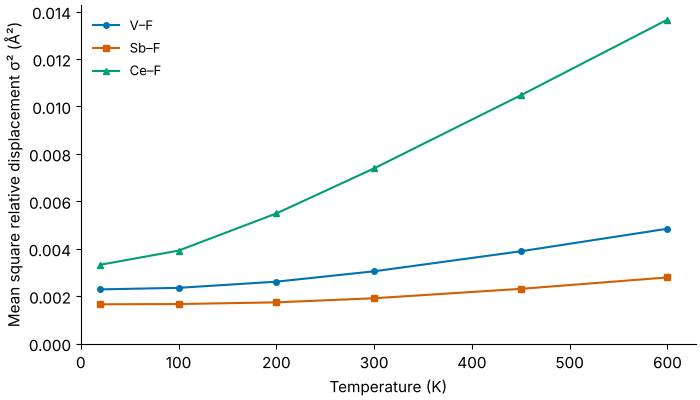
The mean σ² of each kind of near contact in S8. A stiff bond has a small value that rises slowly.

#### Pair distribution

Every pair within 13.5 Å adds a Gaussian of variance σ² at its distance. With ρᵢⱼ(r) the pairs of two elements per Å and per atom, each counted from both of its atoms, ρ the atoms per Å³ and w an element's weight, G(r) = Σ wᵢ·wⱼ·ρᵢⱼ(r)/(⟨w⟩²·r) − 4πr·ρ. Here ρ = 1/14.486. For X-rays w is taken as the atomic number, and for neutrons it is the natural element's scattering length in pymatgen's table. That length is negative for V, whose pairs with the other elements give negative peaks. At 300 K, in 1/Å²:

| r (Å) | X-rays | neutrons |
| --- | --- | --- |
| 1.20 | −1.04 | −1.04 |
| 1.30 | −1.13 | −1.13 |
| 1.40 | −1.21 | −1.21 |
| 1.50 | −1.30 | −1.30 |
| 1.60 | −1.27 | −1.40 |
| 1.70 | 0.64 | −1.66 |
| 1.80 | 1.71 | −0.69 |
| 1.90 | 4.04 | −0.15 |
| 2.00 | 0.12 | −1.38 |
| 2.10 | −1.47 | −1.84 |
| 2.20 | −1.48 | −1.71 |
| 2.30 | 0.21 | −0.74 |
| 2.40 | 0.86 | 0.67 |
| 2.50 | 0.22 | 2.78 |
| 2.60 | 0.33 | 5.01 |
| 2.70 | −0.13 | 4.55 |
| 2.80 | −0.96 | 2.38 |
| 2.90 | −1.50 | 0.83 |
| 3.00 | −1.78 | 0.00 |
| 3.10 | −1.97 | −0.57 |
| 3.20 | −2.12 | −1.00 |
| 3.30 | −2.16 | −1.29 |
| 3.40 | −1.97 | −1.30 |
| 3.50 | −1.40 | −1.35 |
| 3.60 | 0.42 | −1.33 |
| 3.70 | 1.84 | −0.83 |
| 3.80 | 0.58 | −0.42 |
| 3.90 | −0.04 | −0.79 |
| 4.00 | 1.70 | −0.76 |
| 4.10 | 3.37 | −0.54 |
| 4.20 | 1.44 | −0.44 |
| 4.30 | −0.17 | −0.43 |
| 4.40 | −0.39 | −0.32 |
| 4.50 | −0.23 | −0.02 |
| 4.60 | −0.13 | 0.35 |
| 4.70 | −0.01 | 0.63 |
| 4.80 | 0.21 | 0.86 |
| 4.90 | 0.31 | 1.04 |
| 5.00 | 0.11 | 1.07 |
| 5.10 | −0.07 | 1.04 |
| 5.20 | 0.26 | 1.06 |
| 5.30 | 1.35 | 1.07 |
| 5.40 | 2.06 | 0.85 |
| 5.50 | 1.30 | 0.27 |
| 5.60 | 0.12 | −0.42 |
| 5.70 | −0.52 | −0.93 |
| 5.80 | −0.72 | −1.10 |
| 5.90 | −0.76 | −0.96 |
| 6.00 | −0.97 | −0.83 |
| 6.10 | −1.17 | −0.76 |
| 6.20 | −1.15 | −0.62 |
| 6.30 | −0.91 | −0.38 |
| 6.40 | −0.48 | −0.07 |
| 6.50 | −0.14 | 0.19 |
| 6.60 | 0.05 | 0.34 |
| 6.70 | 0.22 | 0.40 |
| 6.80 | 0.17 | 0.39 |
| 6.90 | −0.24 | 0.33 |
| 7.00 | −0.47 | 0.30 |
| 7.10 | −0.34 | 0.33 |
| 7.20 | −0.01 | 0.35 |
| 7.30 | 0.42 | 0.28 |
| 7.40 | 0.65 | 0.11 |
| 7.50 | 0.55 | −0.05 |
| 7.60 | 0.33 | −0.12 |
| 7.70 | −0.03 | −0.11 |
| 7.80 | −0.40 | −0.11 |
| 7.90 | −0.47 | −0.17 |
| 8.00 | −0.27 | −0.28 |

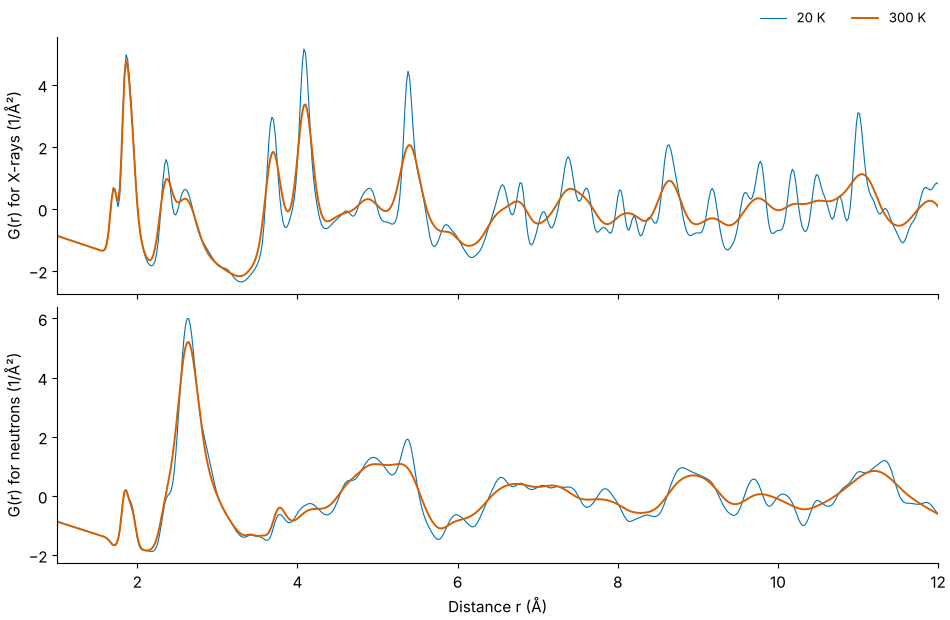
The reduced pair distribution function of S8 at 20 and 300 K, weighted for X-rays and for neutrons. The peaks' widths come from harmonic vibration alone, with no instrument's blur.

#### Kinetic energies and isotopes

An atom's kinetic energy K is half of its share of every mode's energy, and its mean force constant is its mass times its mean square angular frequency. K exceeds the classical 3kT/2 by an amount that, when hot, goes as the force constant over the mass, so among one element's sites the stiffest draws the heavy isotopes most. Modes too soft to count elsewhere are given their classical energy here. For a nominal isotope one unit heavier than the element's mean mass m, whether or not it has one, ln β = (K/kT − 3/2)/(m + 1), to first order in the mass. For the first site below at 300 K that is (47.080/25.852 − 1.5)/(19.00 + 1) = 16.06×10⁻³. Between two phases at equilibrium the difference of their 1000 ln β is the vibrational part of the fractionation, per thousand. In the heaviest elements the nucleus's size matters more.

| Element | Atoms | Nearest neighbour (Å) | K at 20 K (meV) | K at 300 K | K at 600 K | Force constant (N/m) | 1000 ln β at 300 K | At 600 K |
| --- | --- | --- | --- | --- | --- | --- | --- | --- |
| F | 1 | 1.864 | 28.057 | 47.080 | 81.977 | 136 | 16.06 | 4.28 |
| F | 1 | 1.891 | 30.888 | 48.245 | 82.594 | 155 | 18.31 | 4.87 |
| F | 1 | 1.848 | 31.321 | 49.995 | 83.736 | 193 | 21.70 | 5.98 |
| F | 1 | 1.843 | 30.758 | 49.859 | 83.680 | 192 | 21.43 | 5.92 |
| F | 1 | 1.843 | 28.254 | 47.251 | 82.086 | 140 | 16.39 | 4.38 |
| F | 1 | 1.882 | 30.192 | 47.556 | 82.188 | 142 | 16.98 | 4.48 |
| F | 1 | 1.948 | 32.926 | 49.329 | 83.182 | 174 | 20.41 | 5.44 |
| F | 1 | 1.927 | 31.738 | 48.765 | 82.880 | 164 | 19.32 | 5.15 |
| F | 1 | 1.838 | 31.477 | 50.220 | 83.890 | 199 | 22.13 | 6.13 |
| F | 1 | 1.901 | 30.754 | 48.239 | 82.594 | 155 | 18.30 | 4.87 |
| F | 1 | 1.872 | 26.405 | 46.378 | 81.598 | 125 | 14.70 | 3.91 |
| F | 1 | 1.921 | 31.225 | 48.661 | 82.838 | 163 | 19.12 | 5.11 |
| F | 1 | 1.882 | 30.438 | 48.151 | 82.554 | 154 | 18.13 | 4.83 |
| F | 1 | 1.718 | 28.386 | 49.148 | 83.361 | 183 | 20.06 | 5.61 |
| F | 1 | 1.712 | 30.124 | 49.369 | 83.432 | 185 | 20.49 | 5.68 |
| F | 1 | 1.700 | 29.083 | 49.198 | 83.365 | 183 | 20.16 | 5.62 |
| F | 1 | 1.849 | 27.989 | 47.038 | 81.960 | 136 | 15.98 | 4.26 |
| F | 1 | 1.685 | 30.306 | 50.231 | 84.043 | 206 | 22.15 | 6.27 |
| F | 1 | 1.730 | 30.266 | 49.596 | 83.558 | 188 | 20.92 | 5.80 |
| F | 1 | 1.880 | 30.895 | 48.416 | 82.702 | 159 | 18.64 | 4.98 |
| F | 1 | 1.867 | 26.853 | 46.586 | 81.712 | 128 | 15.10 | 4.02 |
| F | 1 | 1.872 | 28.131 | 47.073 | 81.969 | 136 | 16.04 | 4.27 |
| F | 1 | 1.850 | 30.364 | 49.735 | 83.599 | 189 | 21.19 | 5.84 |
| F | 1 | 1.839 | 30.781 | 50.047 | 83.802 | 196 | 21.80 | 6.04 |
| F | 1 | 1.901 | 26.760 | 46.129 | 81.440 | 119 | 14.22 | 3.76 |
| F | 1 | 1.878 | 30.523 | 47.963 | 82.430 | 150 | 17.77 | 4.71 |
| F | 1 | 1.699 | 30.634 | 50.044 | 83.884 | 200 | 21.79 | 6.12 |
| F | 1 | 1.923 | 31.236 | 48.633 | 82.816 | 162 | 19.06 | 5.09 |
| F | 1 | 1.843 | 30.250 | 49.855 | 83.691 | 192 | 21.43 | 5.93 |
| F | 1 | 1.863 | 27.952 | 46.901 | 81.874 | 133 | 15.71 | 4.18 |
| F | 1 | 1.861 | 27.754 | 46.906 | 81.882 | 133 | 15.72 | 4.18 |
| F | 1 | 1.912 | 31.209 | 48.777 | 82.916 | 166 | 19.34 | 5.18 |
| F | 1 | 1.871 | 27.524 | 46.666 | 81.742 | 129 | 15.26 | 4.05 |
| F | 1 | 1.710 | 29.497 | 49.646 | 83.655 | 192 | 21.02 | 5.90 |
| F | 1 | 1.717 | 28.642 | 49.005 | 83.250 | 179 | 19.78 | 5.51 |
| F | 1 | 1.946 | 31.659 | 48.795 | 82.895 | 165 | 19.37 | 5.16 |
| F | 1 | 1.861 | 28.078 | 46.663 | 81.726 | 128 | 15.25 | 4.03 |
| F | 1 | 1.681 | 29.837 | 50.524 | 84.256 | 213 | 22.72 | 6.48 |
| F | 1 | 1.728 | 29.715 | 49.447 | 83.483 | 186 | 20.64 | 5.73 |
| F | 1 | 1.862 | 28.007 | 46.965 | 81.911 | 134 | 15.84 | 4.21 |
| V | 1 | 1.685 | 35.075 | 51.378 | 84.454 | 577 | 9.38 | 2.57 |
| V | 1 | 1.718 | 34.216 | 51.248 | 84.439 | 579 | 9.29 | 2.56 |
| V | 1 | 1.700 | 33.976 | 51.176 | 84.375 | 572 | 9.23 | 2.54 |
| V | 1 | 1.681 | 35.663 | 51.707 | 84.648 | 594 | 9.63 | 2.64 |
| V | 1 | 1.710 | 34.182 | 51.344 | 84.509 | 585 | 9.36 | 2.59 |
| V | 1 | 1.699 | 33.797 | 51.280 | 84.474 | 582 | 9.31 | 2.58 |
| Sb | 1 | 1.838 | 23.135 | 46.548 | 81.826 | 855 | 2.45 | 0.67 |
| Sb | 1 | 1.839 | 23.368 | 46.647 | 81.879 | 866 | 2.48 | 0.68 |
| Ce | 1 | 2.318 | 13.326 | 40.746 | 78.561 | 225 | 0.54 | 0.14 |
| Ce | 1 | 2.350 | 13.107 | 40.691 | 78.533 | 219 | 0.52 | 0.13 |

### Limits

As a test, six supercells were drawn from the harmonic phonons' own distribution of displacements, with zero-point motion. This is the rms force that the harmonic constants miss in them, as a share of the whole, at the first of 100, 300 and 600 K where it passes 40%. The test's supercell is smaller than the phonons', and has harmonic constants of its own. A large share need not shift an element's mean frequency much.

| T (K) | All atoms of S8 | F | V | Sb | Ce |
| --- | --- | --- | --- | --- | --- |
| 600 | 47% | 49% | 43% | 44% | 47% |

The motion is harmonic, so the peaks are symmetric. These values have no error bar of their own. The potential has no spins, so magnetic order, its heat capacity and its coupling to the lattice are left out. In S8 47% of the rms force at 600 K isn't harmonic, so its values at that temperature and above are rough. No separate long-range electric term is added to the phonons, so the splitting of longitudinal from transverse optical modes is missing at Γ and rough near it.

Relaxed in the learned potential, S8 has the same structure as S11, with no atom over 0.01 Å from its counterpart. So these values are that one structure's, and can't tell those polymorphs apart.
